# Simulated properties of Ge2Bi3Sb3F32, polymorph S6

The nominal charges in Ge2Bi3Sb3F32 are Ge +4, Bi +3, Sb +5 and F -1. A structure search gave the polymorphs and their orderings their names. “The learned potential” is the interatomic potential of that search. Our DFT code, like VASP, is a plane-wave DFT code. These logs supplement a report on the compound, whose other calculations supply the inputs that aren't derived here.

S6, an ordered state, as relaxed in r²SCAN+rVV10 with no U, in fractional coordinates:
P1; a 8.111, b 8.687, c 9.298, α 84.3, β 67.0, γ 75.4
Ge 0.704 0.693 0.912
Ge 0.186 0.013 0.745
Bi 0.041 0.386 0.605
Bi 0.219 0.635 0.886
Bi 0.719 0.033 0.699
Sb 0.600 0.434 0.447
Sb 0.003 0.816 0.322
Sb 0.331 0.267 0.108
F 0.253 0.803 0.209
F 0.160 0.917 0.931
F 0.248 0.088 0.104
F 0.413 0.028 0.716
F 0.490 0.466 0.672
F 0.512 0.694 0.859
F 0.811 0.477 0.469
F 0.825 0.751 0.711
F 0.208 0.102 0.557
F 0.913 0.707 0.944
F 0.664 0.210 0.496
F 0.150 0.319 0.313
F 0.918 0.993 0.218
F 0.000 0.955 0.477
F 0.620 0.909 0.943
F 0.954 0.987 0.785
F 0.831 0.247 0.673
F 0.755 0.827 0.458
F 0.389 0.468 0.086
F 0.010 0.670 0.177
F 0.507 0.224 0.894
F 0.513 0.169 0.183
F 0.607 0.643 0.103
F 0.382 0.383 0.450
F 0.269 0.809 0.671
F 0.160 0.384 0.013
F 0.510 0.647 0.416
F 0.154 0.523 0.721
F 0.809 0.489 0.838
F 0.739 0.379 0.240
F 0.089 0.215 0.815
F 0.075 0.634 0.440
Ge has 6 F at 1.70–1.86 Å; Bi has 8 or 9 F at 2.18–2.58 Å; Sb has 6 F at 1.85–1.95 Å.
By those neighbours, no two Ge share an anion; the Bi polyhedra share corners with one another and form isolated groups; no two Sb share an anion. All the bonds between cations and anions together form a three-dimensional network.

A calculation below may use another cell or other axes, or relax the structure again.

## Charges and bonding of Ge2Bi3Sb3F32 in polymorph S6

It is one ordered structure, in space group P1.

Bader's analysis divides space at the surfaces across which the electron density has no gradient, so that each nucleus has a basin. The basins were found in the density of all electrons, rebuilt from the projector-augmented waves, with the weights of Yu and Trinkle in critic2. The smooth valence density was then added up in them, since a grid can't resolve the cusps at the nuclei.

The cell has 40 atoms, and these vectors in Å, which fix the axes x, y and z and all fractional coordinates: a₁ = (8.1100, 0.0007, 0.0998); a₂ = (2.1834, 8.4079, -0.0009); a₃ = (3.5228, 0.0418, 8.6047). The density is that of r²SCAN+rVV10 in VASP at 600 eV, on a 3×3×3 mesh of k-points, and is tabulated on a grid of 120×128×144 points.

```
       N       E                     dE             d eps       ncg     rms          rms(c)
DAV:   1    -0.468475019028E+03   -0.46848E+03   -0.68918E+00 10704   0.352E+01    0.314E+00
DAV:   2    -0.468512357552E+03   -0.37339E-01   -0.14829E+00 11728   0.135E+01    0.182E+00
DAV:   3    -0.468522146208E+03   -0.97887E-02   -0.30508E-01 11760   0.652E+00    0.135E+00
DAV:   4    -0.468530548011E+03   -0.84018E-02   -0.70499E-02 11232   0.269E+00    0.862E-01
DAV:   5    -0.468534171716E+03   -0.36237E-02   -0.28769E-02 10800   0.274E+00    0.369E-01
DAV:   6    -0.468534218514E+03   -0.46798E-04   -0.10399E-02 11096   0.154E+00    0.212E-01
DAV:   7    -0.468535020387E+03   -0.80187E-03   -0.84162E-03 11760   0.495E-01    0.222E-01
DAV:   8    -0.468535135863E+03   -0.11548E-03   -0.15020E-03 10088   0.332E-01    0.292E-01
DAV:   9    -0.468535148971E+03   -0.13108E-04   -0.27189E-04  6968   0.208E-01    0.204E-01
DAV:  10    -0.468535224481E+03   -0.75510E-04   -0.15850E-04  6656   0.101E-01    0.115E-01
DAV:  11    -0.468535232928E+03   -0.84464E-05   -0.35496E-05  5264   0.868E-02
   1 F= -.46853523E+03 E0= -.46853523E+03  d E =-.255596E-87
```

This is critic2's table, with the atoms in order of atomic number. Volumes are in bohr³, each of 0.14818 Å³. The last column has the valence electrons in each basin, and the columns cp, ncp and mult, which label the sites, aren't used. Nor are Pop and Lap, the sums of the whole density and its Laplacian, which the cusps spoil.

```
* Integrated atomic properties
# Integrable properties 1 to 4
# Id   cp   ncp   Name  Z   mult     Volume            Pop             Lap          electrons
  1    1    1      F    9   --   1.12919372E+02  9.67670303E+00  3.93803224E-01  7.65985559E+00
  2    2    2      F    9   --   9.08192343E+01  9.72412719E+00 -7.33648780E-01  7.71465981E+00
  3    3    3      F    9   --   1.09509969E+02  9.72840139E+00 -1.17645431E+00  7.65886901E+00
  4    4    4      F    9   --   1.04230470E+02  9.69692053E+00 -4.55410296E+00  7.74843695E+00
  5    5    5      F    9   --   9.59675034E+01  9.67896579E+00 -1.34392626E-01  7.72276129E+00
  6    6    6      F    9   --   9.81610792E+01  9.75215129E+00  7.06047659E-01  7.75257055E+00
  7    7    7      F    9   --   9.68111002E+01  9.72380657E+00 -7.20189879E+00  7.72031316E+00
  8    8    8      F    9   --   8.39102717E+01  9.77401707E+00  1.16846514E-01  7.73825625E+00
  9    9    9      F    9   --   1.12970369E+02  9.89923538E+00 -1.18092870E-01  7.71801591E+00
  10   10   10     F    9   --   9.36754442E+01  9.68266783E+00 -2.12924098E+00  7.73523837E+00
  11   11   11     F    9   --   1.03001458E+02  9.72377963E+00  2.08920790E-01  7.71958189E+00
  12   12   12     F    9   --   1.04548450E+02  9.87061084E+00 -6.18537811E-01  7.71906907E+00
  13   13   13     F    9   --   1.31305382E+02  9.65674151E+00 -1.00836094E-01  7.66205877E+00
  14   14   14     F    9   --   1.01739337E+02  9.73729702E+00  4.31966755E-01  7.72142816E+00
  15   15   15     F    9   --   1.01255161E+02  9.67014118E+00 -1.87101571E-01  7.72124559E+00
  16   16   16     F    9   --   9.23954198E+01  9.69761009E+00 -1.20235811E+00  7.73787005E+00
  17   17   17     F    9   --   8.94072764E+01  9.69672630E+00 -2.53147542E-02  7.74022359E+00
  18   18   18     F    9   --   1.20327460E+02  9.67531390E+00  6.48926474E-03  7.69154812E+00
  19   19   19     F    9   --   1.02370117E+02  9.71123768E+00 -2.97981413E+00  7.69355804E+00
  20   20   20     F    9   --   1.03884757E+02  9.69376687E+00 -5.71910914E-03  7.71591168E+00
  21   21   21     F    9   --   9.87085718E+01  9.70008763E+00 -5.06132355E-02  7.73038389E+00
  22   22   22     F    9   --   1.52026183E+02  9.60819465E+00  4.72239747E-02  7.65941350E+00
  23   23   23     F    9   --   1.11457271E+02  9.70030181E+00  2.54982407E-02  7.67831663E+00
  24   24   24     F    9   --   1.00446545E+02  9.76500898E+00 -6.11518586E+00  7.72096201E+00
  25   25   25     F    9   --   1.00507524E+02  9.66039768E+00  1.16052830E-01  7.71276014E+00
  26   26   26     F    9   --   1.01930065E+02  9.78983440E+00 -2.72732407E-01  7.71042338E+00
  27   27   27     F    9   --   1.26932972E+02  9.77858902E+00 -2.23600852E-01  7.65037085E+00
  28   28   28     F    9   --   8.94240425E+01  9.74580903E+00 -3.13641523E-01  7.74031940E+00
  29   29   29     F    9   --   1.03551710E+02  9.70413854E+00  1.07624632E-01  7.72280073E+00
  30   30   30     F    9   --   1.31895526E+02  9.59331881E+00 -2.21772193E-03  7.65342525E+00
  31   31   31     F    9   --   1.08729769E+02  9.66782233E+00  2.61066978E-02  7.71470609E+00
  32   32   32     F    9   --   9.64933107E+01  9.72202719E+00  3.48269772E-01  7.71803288E+00
  33   33   33     Ge   32  --   3.79511908E+01  2.78938253E+01  1.98225549E+00  1.12129706E+01
  34   34   34     Ge   32  --   3.76410800E+01  2.80074892E+01  3.49106888E+00  1.12077883E+01
  35   35   35     Sb   51  --   5.72365074E+01  4.58030972E+01  1.29772310E+01  1.16479520E+01
  36   36   36     Sb   51  --   5.65782951E+01  4.56570860E+01 -1.39799662E-01  1.16559667E+01
  37   37   37     Sb   51  --   5.70392404E+01  4.60541129E+01  4.67866052E+00  1.16532468E+01
  38   38   38     Bi   83  --   1.07666504E+02  7.74011494E+01  7.88297094E-01  1.46332368E+01
  39   39   39     Bi   83  --   1.09042693E+02  7.61137325E+01 -5.37758951E-03  1.46502952E+01
  40   40   40     Bi   83  --   1.05087973E+02  7.66408743E+01  1.83831835E+00  1.46351585E+01
------------------------------------------------------------------------------------------------
  Sum                            3.93955661E+03  7.34477118E+02 -2.65920619E-12  3.48000002E+02
```

critic2 took 9.8 s, reading the grids included, with 16 threads (AMD EPYC).

The basins hold 348.000 of the cell's 348 valence electrons, and fill 583.78 of its 583.78 Å³. An atom's charge is the valence count that the calculation gives it, less the electrons N in its basin. Its radius is that of a sphere of the basin's volume.

| Site | Atoms | Fractional position | Valence | N | Charge (e) | Volume (Å³) | Radius (Å) |
| --- | --- | --- | --- | --- | --- | --- | --- |
| Ge1 | 1 | 0.704 0.693 0.912 | 14 | 11.213 | +2.787 | 5.62 | 1.10 |
| Ge2 | 1 | 0.186 0.013 0.745 | 14 | 11.208 | +2.792 | 5.58 | 1.10 |
| Bi1 | 1 | 0.041 0.386 0.605 | 17 | 14.633 | +2.367 | 15.95 | 1.56 |
| Bi2 | 1 | 0.219 0.635 0.886 | 17 | 14.650 | +2.350 | 16.16 | 1.57 |
| Bi3 | 1 | 0.719 0.033 0.699 | 17 | 14.635 | +2.365 | 15.57 | 1.55 |
| Sb1 | 1 | 0.600 0.434 0.447 | 15 | 11.648 | +3.352 | 8.48 | 1.27 |
| Sb2 | 1 | 0.003 0.816 0.322 | 15 | 11.656 | +3.344 | 8.38 | 1.26 |
| Sb3 | 1 | 0.331 0.267 0.108 | 15 | 11.653 | +3.347 | 8.45 | 1.26 |
| F1 | 1 | 0.253 0.803 0.209 | 7 | 7.660 | -0.660 | 16.73 | 1.59 |
| F2 | 1 | 0.160 0.917 0.931 | 7 | 7.715 | -0.715 | 13.46 | 1.48 |
| F3 | 1 | 0.248 0.088 0.104 | 7 | 7.659 | -0.659 | 16.23 | 1.57 |
| F4 | 1 | 0.413 0.028 0.716 | 7 | 7.748 | -0.748 | 15.45 | 1.54 |
| F5 | 1 | 0.490 0.466 0.672 | 7 | 7.723 | -0.723 | 14.22 | 1.50 |
| F6 | 1 | 0.512 0.694 0.859 | 7 | 7.753 | -0.753 | 14.55 | 1.51 |
| F7 | 1 | 0.811 0.477 0.469 | 7 | 7.720 | -0.720 | 14.35 | 1.51 |
| F8 | 1 | 0.825 0.751 0.711 | 7 | 7.738 | -0.738 | 12.43 | 1.44 |
| F9 | 1 | 0.208 0.102 0.557 | 7 | 7.718 | -0.718 | 16.74 | 1.59 |
| F10 | 1 | 0.913 0.707 0.944 | 7 | 7.735 | -0.735 | 13.88 | 1.49 |
| F11 | 1 | 0.664 0.210 0.496 | 7 | 7.720 | -0.720 | 15.26 | 1.54 |
| F12 | 1 | 0.150 0.319 0.313 | 7 | 7.719 | -0.719 | 15.49 | 1.55 |
| F13 | 1 | 0.918 0.993 0.218 | 7 | 7.662 | -0.662 | 19.46 | 1.67 |
| F14 | 1 | 0.000 0.955 0.477 | 7 | 7.721 | -0.721 | 15.08 | 1.53 |
| F15 | 1 | 0.620 0.909 0.943 | 7 | 7.721 | -0.721 | 15.00 | 1.53 |
| F16 | 1 | 0.954 0.987 0.785 | 7 | 7.738 | -0.738 | 13.69 | 1.48 |
| F17 | 1 | 0.831 0.247 0.673 | 7 | 7.740 | -0.740 | 13.25 | 1.47 |
| F18 | 1 | 0.755 0.827 0.458 | 7 | 7.691 | -0.691 | 17.83 | 1.62 |
| F19 | 1 | 0.389 0.468 0.086 | 7 | 7.694 | -0.694 | 15.17 | 1.54 |
| F20 | 1 | 0.011 0.670 0.177 | 7 | 7.716 | -0.716 | 15.39 | 1.54 |
| F21 | 1 | 0.507 0.224 0.894 | 7 | 7.730 | -0.730 | 14.63 | 1.52 |
| F22 | 1 | 0.513 0.169 0.183 | 7 | 7.659 | -0.659 | 22.53 | 1.75 |
| F23 | 1 | 0.607 0.643 0.103 | 7 | 7.678 | -0.678 | 16.52 | 1.58 |
| F24 | 1 | 0.382 0.383 0.450 | 7 | 7.721 | -0.721 | 14.88 | 1.53 |
| F25 | 1 | 0.269 0.809 0.671 | 7 | 7.713 | -0.713 | 14.89 | 1.53 |
| F26 | 1 | 0.160 0.384 0.013 | 7 | 7.710 | -0.710 | 15.10 | 1.53 |
| F27 | 1 | 0.510 0.647 0.416 | 7 | 7.650 | -0.650 | 18.81 | 1.65 |
| F28 | 1 | 0.154 0.523 0.721 | 7 | 7.740 | -0.740 | 13.25 | 1.47 |
| F29 | 1 | 0.809 0.489 0.838 | 7 | 7.723 | -0.723 | 15.34 | 1.54 |
| F30 | 1 | 0.739 0.379 0.240 | 7 | 7.653 | -0.653 | 19.54 | 1.67 |
| F31 | 1 | 0.089 0.215 0.815 | 7 | 7.715 | -0.715 | 16.11 | 1.57 |
| F32 | 1 | 0.075 0.634 0.440 | 7 | 7.718 | -0.718 | 14.30 | 1.51 |

For an error bar the charges were found again in r²SCAN with lighter settings: 500 eV, a 2×1×1 mesh, a grid of 96×108×120 points and no rVV10.

```
* Integrated atomic properties
# Integrable properties 1 to 4
# Id   cp   ncp   Name  Z   mult     Volume            Pop             Lap          electrons
  1    1    1      F    9   --   1.12570209E+02  9.70847156E+00 -6.22630749E-01  7.65840269E+00
  2    2    2      F    9   --   9.10098775E+01  9.75555103E+00  1.14734844E-01  7.71507300E+00
  3    3    3      F    9   --   1.09679912E+02  9.56077608E+00 -1.54945957E+00  7.65933726E+00
  4    4    4      F    9   --   1.03772416E+02  9.74891953E+00  1.14697355E+01  7.74690744E+00
  5    5    5      F    9   --   9.59088755E+01  9.70048295E+00 -2.57629032E-01  7.72309429E+00
  6    6    6      F    9   --   9.78153550E+01  1.01718857E+01  3.48315310E+00  7.75127582E+00
  7    7    7      F    9   --   9.65430720E+01  9.65605206E+00  3.67069886E+00  7.71991707E+00
  8    8    8      F    9   --   8.40144920E+01  9.74885968E+00 -8.60640227E-01  7.73937607E+00
  9    9    9      F    9   --   1.13261096E+02  9.98218762E+00  5.69221435E-01  7.71793708E+00
  10   10   10     F    9   --   9.32638549E+01  9.67426264E+00 -2.78091351E+00  7.73492793E+00
  11   11   11     F    9   --   1.03372700E+02  9.64681398E+00 -7.41508847E-01  7.72103330E+00
  12   12   12     F    9   --   1.04393532E+02  9.60097860E+00 -4.13534267E-02  7.71859212E+00
  13   13   13     F    9   --   1.30801312E+02  9.67854287E+00 -2.31428689E-04  7.66225252E+00
  14   14   14     F    9   --   1.01725327E+02  9.98310843E+00 -7.27931493E-01  7.72166818E+00
  15   15   15     F    9   --   1.02395403E+02  9.70868078E+00 -6.18072718E-01  7.72266948E+00
  16   16   16     F    9   --   9.20293015E+01  9.65219584E+00  7.50789430E-01  7.73710556E+00
  17   17   17     F    9   --   8.96665626E+01  9.65758304E+00  1.44020063E+00  7.74239071E+00
  18   18   18     F    9   --   1.19988134E+02  9.61156991E+00 -6.75134354E-01  7.69034017E+00
  19   19   19     F    9   --   1.02962613E+02  9.59358439E+00  2.91712745E+00  7.69481140E+00
  20   20   20     F    9   --   1.04069952E+02  9.68516037E+00  7.17851740E-02  7.71668714E+00
  21   21   21     F    9   --   9.87623614E+01  9.76082534E+00 -3.07385800E-01  7.73088482E+00
  22   22   22     F    9   --   1.51194643E+02  9.64316322E+00 -1.74734054E+00  7.65813687E+00
  23   23   23     F    9   --   1.10484685E+02  9.56533031E+00  5.62407618E-01  7.67696645E+00
  24   24   24     F    9   --   9.97073610E+01  9.66657230E+00  3.76646175E+00  7.71921126E+00
  25   25   25     F    9   --   1.01021732E+02  9.62623586E+00 -1.71522169E-01  7.71374897E+00
  26   26   26     F    9   --   1.01784925E+02  9.59190357E+00 -4.58178006E-02  7.71001844E+00
  27   27   27     F    9   --   1.26107600E+02  1.00229282E+01  7.76018997E-01  7.65048829E+00
  28   28   28     F    9   --   8.92413074E+01  9.63030820E+00  6.69557554E-01  7.74094273E+00
  29   29   29     F    9   --   1.03791322E+02  9.66539189E+00  3.90358172E-01  7.72391271E+00
  30   30   30     F    9   --   1.31844238E+02  9.78450069E+00  1.11232984E-02  7.65337296E+00
  31   31   31     F    9   --   1.09205914E+02  9.64208831E+00 -7.27192003E-02  7.71554877E+00
  32   32   32     F    9   --   9.65699561E+01  9.65842536E+00 -9.17721907E-01  7.71851764E+00
  33   33   33     Ge   32  --   3.79748929E+01  2.78872697E+01  2.99627770E+00  1.12143281E+01
  34   34   34     Ge   32  --   3.76849097E+01  2.79795244E+01 -2.12898561E+00  1.12093986E+01
  35   35   35     Sb   51  --   5.74170216E+01  4.57484673E+01 -7.49070217E+00  1.16486423E+01
  36   36   36     Sb   51  --   5.68575461E+01  4.62377445E+01  5.58948493E-01  1.16565566E+01
  37   37   37     Sb   51  --   5.72324349E+01  4.69650383E+01  4.53275684E-01  1.16542478E+01
  38   38   38     Bi   83  --   1.07892335E+02  7.57164156E+01  1.23708320E+00  1.46319859E+01
  39   39   39     Bi   83  --   1.09206790E+02  7.43821152E+01 -3.66041056E+00  1.46478504E+01
  40   40   40     Bi   83  --   1.05114487E+02  7.82676583E+01 -1.01908800E+01  1.46311413E+01
  41    --   --    ??   --  --   1.89157123E-01  1.15815970E-04 -2.76408025E-01  1.16412876E-04
  42    --   --    ??   --  --   5.81425457E-01  1.12301537E-04 -3.75088701E-02  1.14164721E-04
  43    --   --    ??   --  --   1.61300219E-01  3.79168450E-05 -2.25842357E-02  3.85735255E-05
  44    --   --    ??   --  --   2.84264239E-01  3.78956370E-05  3.65333886E-02  3.92402098E-05
------------------------------------------------------------------------------------------------
  Sum                            3.93955661E+03  7.33967877E+02  1.72143549E-12  3.48000008E+02
```

critic2 took 2.9 s, reading the grids included, with 16 threads (Intel(R) Xeon(R) Processor).

Then they were found with those settings in the hybrid HSE06.

```
       N       E                     dE             d eps       ncg     rms          rms(c)
DAV:   1    -0.240610845077E+03   -0.24061E+03   -0.32402E+00  1260   0.222E+01    0.276E+00
DAV:   2    -0.240692270876E+03   -0.81426E-01   -0.65982E-01  1500   0.436E+00    0.168E+00
DAV:   3    -0.240694288876E+03   -0.20180E-02   -0.32493E-02  1530   0.929E-01    0.120E+00
DAV:   4    -0.240693080549E+03    0.12083E-02   -0.14775E-03   840   0.391E-01    0.872E-01
DAV:   5    -0.240692456483E+03    0.62407E-03   -0.71581E-04   600   0.294E-01    0.648E-01
DAV:   6    -0.240692170553E+03    0.28593E-03   -0.58243E-04   600   0.264E-01    0.489E-01
DAV:   7    -0.240692036659E+03    0.13389E-03   -0.43557E-04   600   0.268E-01    0.367E-01
DAV:   8    -0.240691983639E+03    0.53020E-04   -0.37953E-04   600   0.248E-01    0.280E-01
DAV:   9    -0.240691971038E+03    0.12600E-04   -0.32172E-04   600   0.233E-01    0.213E-01
DAV:  10    -0.240691976000E+03   -0.49618E-05   -0.25220E-04   600   0.213E-01    0.164E-01
DAV:  11    -0.240691988915E+03   -0.12915E-04   -0.22059E-04   600   0.201E-01    0.127E-01
DAV:  12    -0.240692003622E+03   -0.14708E-04   -0.17268E-04   600   0.175E-01    0.994E-02
DAV:  13    -0.240692017923E+03   -0.14300E-04   -0.14724E-04   600   0.172E-01    0.787E-02
DAV:  14    -0.240692030533E+03   -0.12610E-04   -0.11619E-04   600   0.147E-01
   1 F= -.24069203E+03 E0= -.24069203E+03  d E =-.137571E-53
```

```
* Integrated atomic properties
# Integrable properties 1 to 4
# Id   cp   ncp   Name  Z   mult     Volume            Pop             Lap          electrons
  1    1    1      F    9   --   1.12666913E+02  9.71260619E+00 -5.45486836E-01  7.66221042E+00
  2    2    2      F    9   --   9.10638393E+01  9.76401641E+00  7.24922023E-02  7.72356527E+00
  3    3    3      F    9   --   1.09578756E+02  9.56400351E+00 -1.49432889E+00  7.66230496E+00
  4    4    4      F    9   --   1.03914135E+02  9.75596261E+00  1.09696664E+01  7.75419675E+00
  5    5    5      F    9   --   9.61272161E+01  9.70627989E+00 -2.71554868E-01  7.72914413E+00
  6    6    6      F    9   --   9.80038703E+01  1.01792950E+01  3.62862084E+00  7.75903695E+00
  7    7    7      F    9   --   9.66535956E+01  9.66169324E+00  3.59635767E+00  7.72566074E+00
  8    8    8      F    9   --   8.42122289E+01  9.75751165E+00 -8.86466067E-01  7.74818165E+00
  9    9    9      F    9   --   1.13535464E+02  9.99102701E+00  5.63510717E-01  7.72681078E+00
  10   10   10     F    9   --   9.32953781E+01  9.68169959E+00 -2.76538832E+00  7.74221527E+00
  11   11   11     F    9   --   1.03515244E+02  9.65267214E+00 -7.24976139E-01  7.72688920E+00
  12   12   12     F    9   --   1.04567765E+02  9.60626085E+00 -5.47378051E-02  7.72386299E+00
  13   13   13     F    9   --   1.30985559E+02  9.68253323E+00  3.09367966E-02  7.66570054E+00
  14   14   14     F    9   --   1.01900723E+02  9.98988516E+00 -6.84318929E-01  7.72847675E+00
  15   15   15     F    9   --   1.02575460E+02  9.71760292E+00 -6.12364571E-01  7.73131815E+00
  16   16   16     F    9   --   9.21471330E+01  9.65890650E+00  3.86228722E-01  7.74377336E+00
  17   17   17     F    9   --   8.97464259E+01  9.66763841E+00  1.32971539E+00  7.75255169E+00
  18   18   18     F    9   --   1.20248551E+02  9.61738983E+00 -6.09221277E-01  7.69587877E+00
  19   19   19     F    9   --   1.03135811E+02  9.59910570E+00  3.03243383E+00  7.70026075E+00
  20   20   20     F    9   --   1.04260482E+02  9.69103639E+00  7.51011575E-02  7.72243707E+00
  21   21   21     F    9   --   9.88848616E+01  9.76678320E+00 -3.08919471E-01  7.73694557E+00
  22   22   22     F    9   --   1.51643060E+02  9.64742771E+00 -1.70028969E+00  7.66169812E+00
  23   23   23     F    9   --   1.10405443E+02  9.57225649E+00  5.52804397E-01  7.68351465E+00
  24   24   24     F    9   --   9.98377301E+01  9.67214534E+00  3.61956269E+00  7.72483788E+00
  25   25   25     F    9   --   1.01185662E+02  9.63505798E+00 -1.80501296E-01  7.72258211E+00
  26   26   26     F    9   --   1.01929132E+02  9.59931704E+00 -9.91635850E-02  7.71732482E+00
  27   27   27     F    9   --   1.26355621E+02  1.00266633E+01  8.42547879E-01  7.65399656E+00
  28   28   28     F    9   --   8.93923868E+01  9.64038095E+00  6.42196579E-01  7.75121764E+00
  29   29   29     F    9   --   1.04034040E+02  9.67389884E+00  3.37732491E-01  7.73240421E+00
  30   30   30     F    9   --   1.32124932E+02  9.78853371E+00 -2.84855419E-02  7.65701046E+00
  31   31   31     F    9   --   1.09426099E+02  9.65051766E+00 -3.67924849E-02  7.72396782E+00
  32   32   32     F    9   --   9.66921152E+01  9.66427591E+00 -8.81924448E-01  7.72439865E+00
  33   33   33     Ge   32  --   3.75851678E+01  2.78666255E+01  2.96605392E+00  1.11935179E+01
  34   34   34     Ge   32  --   3.73004038E+01  2.79597285E+01 -2.35021132E+00  1.11894628E+01
  35   35   35     Sb   51  --   5.69916609E+01  4.57310772E+01 -7.43164982E+00  1.16316718E+01
  36   36   36     Sb   51  --   5.64388687E+01  4.62205297E+01  5.27326374E-01  1.16396507E+01
  37   37   37     Sb   51  --   5.67922466E+01  4.69475973E+01  4.15704817E-01  1.16370719E+01
  38   38   38     Bi   83  --   1.06874045E+02  7.56769083E+01  1.12546920E+00  1.45929356E+01
  39   39   39     Bi   83  --   1.08199019E+02  7.43414034E+01 -3.71348134E+00  1.46075729E+01
  40   40   40     Bi   83  --   1.04125791E+02  7.82296210E+01 -8.99641303E+00  1.45934714E+01
  41    --   --    ??   --  --   1.63627153E-01  1.00230708E-04 -3.23014735E-01  9.97344726E-05
  42    --   --    ??   --  --   5.88235842E-01  1.08893165E-04 -3.61040021E-02  1.07999830E-04
  43    --   --    ??   --  --   1.68301972E-01  3.61696016E-05 -1.50795463E-02  3.59400595E-05
  44    --   --    ??   --  --   2.83604008E-01  3.59715578E-05  3.64119467E-02  3.52240755E-05
------------------------------------------------------------------------------------------------
  Sum                            3.93955661E+03  7.33968156E+02  1.88716404E-12  3.48000008E+02
```

The error bar is the root of the sum of the squares of the two changes in each element's mean. It covers the settings and the choice between these two functionals, and not the choice of how to divide space.

| Element | First run (e) | Lighter settings (e) | HSE06 (e) | ± |
| --- | --- | --- | --- | --- |
| Ge | +2.790 | +2.788 | +2.808 | 0.020 |
| Bi | +2.360 | +2.363 | +2.402 | 0.039 |
| Sb | +3.348 | +3.347 | +3.364 | 0.017 |
| F | -0.709 | -0.710 | -0.716 | 0.007 |

Hirshfeld's rule divides space otherwise. It shares the density at each point among the atoms in proportion to their free, neutral densities, and usually gives smaller charges. Here it was applied to the smooth valence density of the first run.

```
* Integrated atomic properties
# Integrable properties 1 to 4
# Id   cp   ncp   Name  Z   mult     Volume            Pop             Lap          electrons
  1    1    1      F    9   --   8.35649833E+01  9.20800616E+00 -1.72850949E+00  7.18616656E+00
  2    2    2      F    9   --   6.66883705E+01  9.19768113E+00 -2.01993403E+00  7.19724217E+00
  3    3    3      F    9   --   7.89567787E+01  9.25445483E+00 -1.75525451E+00  7.17973329E+00
  4    4    4      F    9   --   7.03391601E+01  9.15707902E+00 -2.10971032E+00  7.21814100E+00
  5    5    5      F    9   --   6.77023272E+01  9.15905398E+00 -2.07584851E+00  7.19861446E+00
  6    6    6      F    9   --   6.79885865E+01  9.22118435E+00 -2.07882299E+00  7.23035834E+00
  7    7    7      F    9   --   6.78397233E+01  9.20025003E+00 -2.08346830E+00  7.19236121E+00
  8    8    8      F    9   --   6.13538616E+01  9.24294443E+00 -2.10020733E+00  7.21511598E+00
  9    9    9      F    9   --   7.98089046E+01  9.38276168E+00 -1.97590923E+00  7.21084758E+00
  10   10   10     F    9   --   6.55529948E+01  9.14395423E+00 -2.15840097E+00  7.20284208E+00
  11   11   11     F    9   --   7.17008003E+01  9.18963973E+00 -2.16310113E+00  7.18081217E+00
  12   12   12     F    9   --   7.17576688E+01  9.34404353E+00 -2.10775741E+00  7.18790587E+00
  13   13   13     F    9   --   9.76757861E+01  9.19884828E+00 -1.67242745E+00  7.19924537E+00
  14   14   14     F    9   --   7.07635509E+01  9.19355440E+00 -2.16590465E+00  7.17327567E+00
  15   15   15     F    9   --   7.26172303E+01  9.14026748E+00 -2.07147067E+00  7.19898054E+00
  16   16   16     F    9   --   6.42960882E+01  9.15086570E+00 -2.18510651E+00  7.19851893E+00
  17   17   17     F    9   --   6.32835492E+01  9.20240343E+00 -2.09689052E+00  7.24231854E+00
  18   18   18     F    9   --   8.55020232E+01  9.18598268E+00 -1.85910406E+00  7.19772424E+00
  19   19   19     F    9   --   7.31305108E+01  9.20556847E+00 -1.94428268E+00  7.18331406E+00
  20   20   20     F    9   --   7.22888714E+01  9.16382077E+00 -2.07805896E+00  7.18149933E+00
  21   21   21     F    9   --   6.77808834E+01  9.15801599E+00 -2.20062905E+00  7.18383095E+00
  22   22   22     F    9   --   1.07837518E+02  9.14193142E+00 -1.69443258E+00  7.18812349E+00
  23   23   23     F    9   --   8.23092151E+01  9.23863784E+00 -1.58932981E+00  7.23045926E+00
  24   24   24     F    9   --   6.97413851E+01  9.23786485E+00 -2.10437011E+00  7.18938179E+00
  25   25   25     F    9   --   7.26460536E+01  9.13221382E+00 -2.03841001E+00  7.19264220E+00
  26   26   26     F    9   --   7.36935419E+01  9.26470331E+00 -2.08954551E+00  7.18102709E+00
  27   27   27     F    9   --   9.48779015E+01  9.31697295E+00 -1.69395772E+00  7.18361788E+00
  28   28   28     F    9   --   6.29635121E+01  9.24947109E+00 -2.10175235E+00  7.24038255E+00
  29   29   29     F    9   --   7.28205516E+01  9.17106249E+00 -2.10610865E+00  7.19727906E+00
  30   30   30     F    9   --   9.82057830E+01  9.13114381E+00 -1.67864092E+00  7.18617732E+00
  31   31   31     F    9   --   7.66824781E+01  9.14380148E+00 -2.00249920E+00  7.19955759E+00
  32   32   32     F    9   --   6.88905679E+01  9.20275451E+00 -2.08895674E+00  7.19435492E+00
  33   33   33     Ge   32  --   1.51643756E+02  3.00814222E+01  7.96458764E+00  1.33408063E+01
  34   34   34     Ge   32  --   1.54098938E+02  3.01920015E+01  7.91913483E+00  1.33316146E+01
  35   35   35     Sb   51  --   1.99571317E+02  4.83107070E+01  9.39008103E+00  1.41816451E+01
  36   36   36     Sb   51  --   2.03101855E+02  4.81750481E+01  9.36760717E+00  1.41999961E+01
  37   37   37     Sb   51  --   2.10107489E+02  4.85623395E+01  9.34036657E+00  1.41877279E+01
  38   38   38     Bi   83  --   2.07415639E+02  7.88907415E+01  6.63894229E+00  1.61320385E+01
  39   39   39     Bi   83  --   2.04357258E+02  7.75834060E+01  6.49773419E+00  1.61293343E+01
  40   40   40     Bi   83  --   2.07999193E+02  7.81505143E+01  6.70034866E+00  1.61549873E+01
------------------------------------------------------------------------------------------------
  Sum                            3.93955661E+03  7.34477118E+02  6.60262955E-11  3.48000002E+02
```

critic2 took 17.2 s, reading the grids included, with 16 threads (AMD EPYC).

| Element | Valence | Mean N | Hirshfeld charge (e) | Bader charge (e) |
| --- | --- | --- | --- | --- |
| Ge | 14 | 13.336 | +0.664 | +2.790 |
| Bi | 17 | 16.139 | +0.861 | +2.360 |
| Sb | 15 | 14.190 | +0.810 | +3.348 |
| F | 7 | 7.198 | -0.198 | -0.709 |

The nominal charges are oxidation states that were assumed with the composition, and not calculated, so they need not be this structure's. Against them the mean Bader charges are Ge +2.79 for +4 (70%), Bi +2.36 for +3 (79%), Sb +3.35 for +5 (67%) and F -0.71 for -1 (71%).

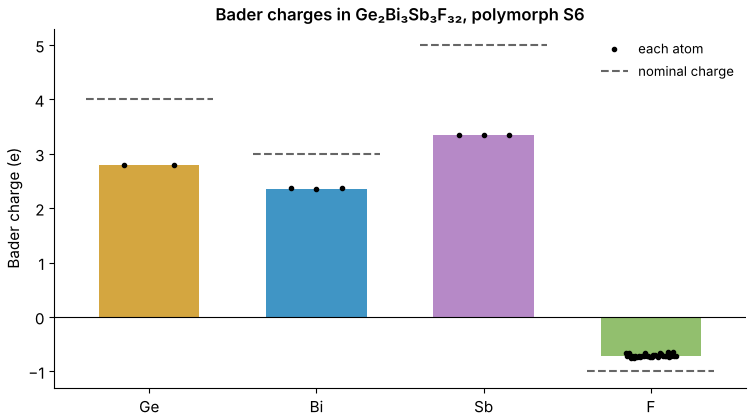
The Bader charge of each atom (dots) and each element's mean (bars), with the assumed nominal charges (dashed).

Neighbours are pairs with no third atom in the sphere that they span, and within 1.2 times either atom's nearest distance, with each distance scaled by the two covalent radii. A contact with under a fifth of the density of the densest one between the same elements is left out, as is one whose line dips twice. Along each pair's straight line the density of all electrons was interpolated, and its least value found. That lies close to the bond critical point of an unbent bond. It is low where closed shells touch, and higher where electrons are shared. Its place divides the distance into two radii.

| Pair | Distance (Å) | In the cell | Least density (e/Å³) | First radius (Å) | Second radius (Å) |
| --- | --- | --- | --- | --- | --- |
| Sb3–F3 | 1.849 | 1 | 1.050 | 0.94 | 0.91 |
| Sb1–F27 | 1.852 | 1 | 1.043 | 0.96 | 0.89 |
| Sb1–F30 | 1.856 | 1 | 1.034 | 0.95 | 0.91 |
| Sb3–F22 | 1.858 | 1 | 1.028 | 0.95 | 0.91 |
| Sb2–F1 | 1.859 | 1 | 1.028 | 0.97 | 0.89 |
| Sb2–F13 | 1.862 | 1 | 1.018 | 0.95 | 0.91 |
| Sb3–F19 | 1.894 | 1 | 0.938 | 0.98 | 0.91 |
| Sb2–F18 | 1.898 | 1 | 0.931 | 0.99 | 0.91 |
| Sb3–F12 | 1.910 | 1 | 0.886 | 0.97 | 0.94 |
| Sb2–F20 | 1.917 | 1 | 0.874 | 0.98 | 0.94 |
| Sb1–F24 | 1.923 | 1 | 0.858 | 0.98 | 0.94 |
| Sb1–F7 | 1.925 | 1 | 0.858 | 1.00 | 0.92 |
| Sb2–F32 | 1.929 | 1 | 0.847 | 0.98 | 0.95 |
| Sb1–F11 | 1.936 | 1 | 0.830 | 1.01 | 0.93 |
| Sb1–F5 | 1.939 | 1 | 0.828 | 1.01 | 0.93 |
| Sb2–F14 | 1.950 | 1 | 0.807 | 0.99 | 0.96 |
| Sb3–F26 | 1.951 | 1 | 0.805 | 1.01 | 0.94 |
| Sb3–F21 | 1.951 | 1 | 0.791 | 1.01 | 0.94 |
| Ge1–F23 | 1.702 | 1 | 1.131 | 0.82 | 0.89 |
| Ge2–F4 | 1.791 | 1 | 0.879 | 0.86 | 0.93 |
| Ge2–F9 | 1.800 | 1 | 0.880 | 0.86 | 0.94 |
| Ge2–F2 | 1.802 | 1 | 0.872 | 0.86 | 0.94 |
| Ge2–F31 | 1.808 | 1 | 0.860 | 0.87 | 0.94 |
| Ge1–F6 | 1.814 | 1 | 0.830 | 0.87 | 0.94 |
| Ge2–F25 | 1.824 | 1 | 0.825 | 0.88 | 0.95 |
| Ge1–F8 | 1.830 | 1 | 0.811 | 0.88 | 0.95 |
| Ge2–F16 | 1.832 | 1 | 0.788 | 0.88 | 0.95 |
| Ge1–F29 | 1.834 | 1 | 0.789 | 0.88 | 0.95 |
| Ge1–F15 | 1.835 | 1 | 0.797 | 0.88 | 0.95 |
| Ge1–F10 | 1.861 | 1 | 0.726 | 0.89 | 0.97 |
| Bi2–F28 | 2.181 | 1 | 0.533 | 1.16 | 1.03 |
| Bi1–F17 | 2.202 | 1 | 0.507 | 1.19 | 1.01 |
| Bi3–F17 | 2.211 | 1 | 0.496 | 1.19 | 1.02 |
| Bi1–F28 | 2.231 | 1 | 0.470 | 1.20 | 1.03 |
| Bi2–F10 | 2.258 | 1 | 0.436 | 1.22 | 1.04 |
| Bi3–F16 | 2.278 | 1 | 0.412 | 1.23 | 1.05 |
| Bi1–F29 | 2.321 | 1 | 0.380 | 1.23 | 1.09 |
| Bi3–F15 | 2.340 | 1 | 0.381 | 1.24 | 1.10 |
| Bi2–F25 | 2.356 | 1 | 0.362 | 1.25 | 1.11 |
| Bi3–F21 | 2.392 | 1 | 0.314 | 1.29 | 1.10 |
| Bi3–F8 | 2.393 | 1 | 0.335 | 1.29 | 1.10 |
| Bi3–F14 | 2.398 | 1 | 0.324 | 1.29 | 1.10 |
| Bi2–F2 | 2.418 | 1 | 0.317 | 1.28 | 1.14 |
| Bi3–F11 | 2.421 | 1 | 0.300 | 1.31 | 1.11 |
| Bi1–F31 | 2.425 | 1 | 0.305 | 1.29 | 1.14 |
| Bi2–F26 | 2.439 | 1 | 0.299 | 1.32 | 1.12 |
| Bi3–F4 | 2.439 | 1 | 0.283 | 1.32 | 1.12 |
| Bi2–F6 | 2.462 | 1 | 0.273 | 1.33 | 1.13 |
| Bi1–F9 | 2.491 | 1 | 0.267 | 1.32 | 1.17 |
| Bi1–F32 | 2.527 | 1 | 0.233 | 1.36 | 1.16 |
| Bi2–F5 | 2.551 | 1 | 0.218 | 1.38 | 1.17 |
| Bi1–F24 | 2.563 | 1 | 0.214 | 1.38 | 1.18 |
| Bi1–F7 | 2.571 | 1 | 0.209 | 1.39 | 1.18 |
| Bi2–F20 | 2.571 | 1 | 0.213 | 1.39 | 1.18 |
| Bi1–F12 | 2.585 | 1 | 0.203 | 1.40 | 1.19 |

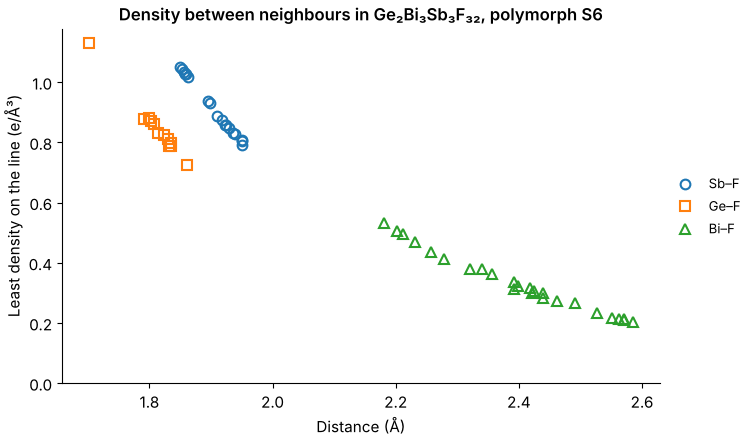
The least electron density on the straight line between each pair of neighbours, against their distance.

This is the density in e/Å³ along the densest contact of each pair of elements, against the share of the way from the first atom to the second.

| Share | Sb–F, 1.85 Å | Ge–F, 1.70 Å | Bi–F, 2.18 Å |
| --- | --- | --- | --- |
| 0.15 | 42.9 | 66.7 | 51 |
| 0.20 | 27.6 | 33.4 | 21.2 |
| 0.25 | 16.5 | 14.4 | 10.7 |
| 0.30 | 8.33 | 6.09 | 5.14 |
| 0.35 | 4.03 | 2.82 | 2.5 |
| 0.40 | 2.09 | 1.59 | 1.3 |
| 0.45 | 1.31 | 1.18 | 0.776 |
| 0.50 | 1.06 | 1.15 | 0.567 |
| 0.55 | 1.1 | 1.34 | 0.538 |
| 0.60 | 1.38 | 1.75 | 0.656 |
| 0.65 | 1.92 | 2.41 | 0.971 |
| 0.70 | 2.81 | 3.46 | 1.6 |
| 0.75 | 4.27 | 5.08 | 2.77 |
| 0.80 | 6.47 | 7.35 | 4.85 |
| 0.85 | 9.38 | 10.3 | 8.13 |

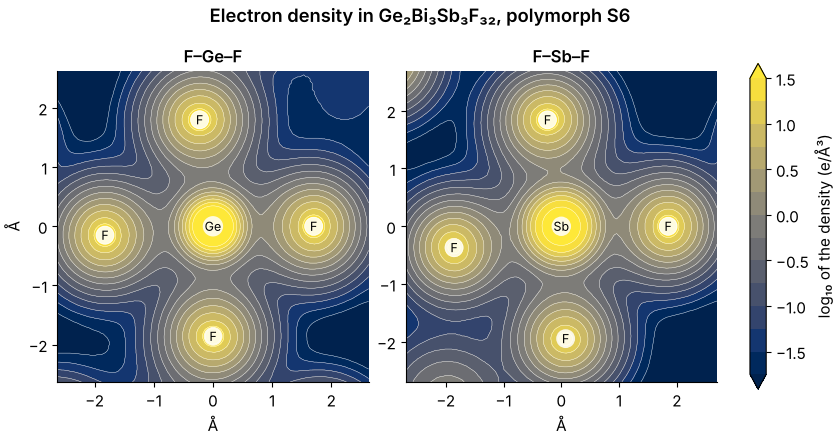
The density of all electrons in planes through F–Ge–F and F–Sb–F, with contours a quarter of a decade apart. Atoms within 0.35 Å of a plane are labelled.

The electron localisation function, ELF, is near 1 where electrons pair, 0.5 in a uniform gas, and near 0 between closed shells. It was found from the smooth valence orbitals on a grid of 50×54×56 points, so it is only qualitative near a nucleus, and means nothing inside the cores. These are its values along the same lines.

| Share | Sb–F | Ge–F | Bi–F |
| --- | --- | --- | --- |
| 0.25 | 0.03 | 0.03 | 0.18 |
| 0.30 | 0.09 | 0.08 | 0.20 |
| 0.35 | 0.17 | 0.14 | 0.29 |
| 0.40 | 0.24 | 0.21 | 0.34 |
| 0.45 | 0.29 | 0.29 | 0.28 |
| 0.50 | 0.35 | 0.41 | 0.19 |
| 0.55 | 0.46 | 0.58 | 0.20 |
| 0.60 | 0.61 | 0.71 | 0.37 |
| 0.65 | 0.73 | 0.78 | 0.61 |
| 0.70 | 0.78 | 0.78 | 0.77 |
| 0.75 | 0.75 | 0.73 | 0.81 |

| Pair | Mean ELF where the density is least |
| --- | --- |
| Sb–F | 0.34 |
| Ge–F | 0.29 |
| Bi–F | 0.12 |

Its maxima above 0.6 that lie over 0.45 Å from every nucleus mark bonding pairs, lone pairs, or the closed outer shell of an anion or a cation. One this close to a heavy atom can lie inside its core. In a void with almost no density the function is unreliable. Those over 0.5 Å beyond the nearest atom's covalent radius aren't listed. This is the highest beside each site.

| Nearest site | ELF | Fractional position | Distance (Å) | Next nearest | Its distance (Å) |
| --- | --- | --- | --- | --- | --- |
| F31 | 0.86 | 0.040 0.222 0.875 | 0.55 | Ge2 | 2.10 |
| F25 | 0.86 | 0.340 0.796 0.625 | 0.55 | Ge2 | 2.12 |
| F10 | 0.86 | 0.880 0.741 0.000 | 0.56 | Ge1 | 2.03 |
| F2 | 0.86 | 0.100 0.944 0.982 | 0.55 | Ge2 | 2.11 |
| F9 | 0.86 | 0.280 0.093 0.518 | 0.55 | Ge2 | 2.06 |
| F29 | 0.86 | 0.780 0.444 0.875 | 0.53 | Ge1 | 2.12 |
| F19 | 0.86 | 0.460 0.463 0.071 | 0.53 | Sb3 | 2.15 |
| F26 | 0.86 | 0.120 0.352 0.000 | 0.53 | Sb3 | 2.24 |
| F16 | 0.86 | 0.960 0.926 0.804 | 0.54 | Ge2 | 2.01 |
| F14 | 0.86 | 0.040 0.000 0.446 | 0.56 | Sb2 | 2.20 |
| F11 | 0.86 | 0.660 0.185 0.446 | 0.54 | Sb1 | 2.09 |
| F18 | 0.86 | 0.740 0.778 0.500 | 0.55 | Sb2 | 2.21 |
| F7 | 0.86 | 0.860 0.481 0.411 | 0.54 | Sb1 | 2.14 |
| F20 | 0.86 | 0.940 0.685 0.179 | 0.55 | Sb2 | 2.12 |
| F15 | 0.86 | 0.560 0.926 0.000 | 0.57 | Ge1 | 2.12 |
| F23 | 0.86 | 0.660 0.611 0.125 | 0.55 | Ge1 | 1.96 |
| F3 | 0.86 | 0.300 0.037 0.107 | 0.53 | Sb3 | 2.07 |
| F30 | 0.86 | 0.760 0.315 0.232 | 0.54 | Sb1 | 2.11 |
| F1 | 0.86 | 0.280 0.852 0.214 | 0.54 | Sb2 | 2.16 |
| F5 | 0.86 | 0.540 0.444 0.696 | 0.52 | Sb1 | 2.18 |
| F27 | 0.86 | 0.480 0.648 0.375 | 0.52 | Sb1 | 2.05 |
| F24 | 0.86 | 0.400 0.333 0.411 | 0.55 | Sb1 | 2.17 |
| F13 | 0.86 | 0.980 0.019 0.179 | 0.58 | Sb2 | 2.12 |
| F8 | 0.86 | 0.800 0.722 0.679 | 0.53 | Ge1 | 2.01 |
| F22 | 0.86 | 0.500 0.204 0.232 | 0.53 | Sb3 | 2.06 |
| F21 | 0.86 | 0.500 0.278 0.857 | 0.55 | Sb3 | 2.20 |
| F32 | 0.86 | 0.120 0.648 0.464 | 0.54 | Sb2 | 2.16 |
| F12 | 0.86 | 0.100 0.370 0.304 | 0.55 | Sb3 | 2.11 |
| F6 | 0.86 | 0.520 0.722 0.804 | 0.53 | Ge1 | 2.06 |
| F4 | 0.86 | 0.440 0.056 0.661 | 0.53 | Ge2 | 2.02 |
| F17 | 0.85 | 0.780 0.296 0.661 | 0.55 | F7 | 2.23 |
| F28 | 0.85 | 0.220 0.519 0.679 | 0.52 | F5 | 2.10 |

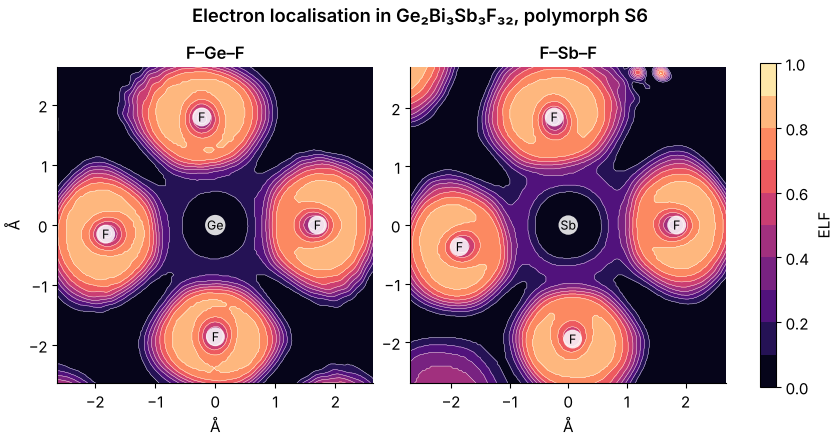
The electron localisation function of the valence electrons in planes through F–Ge–F and F–Sb–F. Atoms within 0.35 Å of a plane are labelled, and values inside their cores mean nothing. Any specks or ragged edges where the density is low are numerical noise.

VASP averages an electron's electrostatic energy in the smooth density over a small sphere round each nucleus. Between atoms of one element, a lower energy tends to bind the core electrons more tightly. It isn't a core level, which also feels exchange and correlation, and the true shape of the atom's own shells inside its sphere. So calculated core levels can split by more or less. These are VASP's values in eV, with the atoms in order of atomic number.

```
 average (electrostatic) potential at core
       1-121.1430       2-121.7416       3-121.3601       4-121.7995       5-121.9422
       6-121.3613       7-121.8795       8-121.7318       9-121.7343      10-121.6721
      11-122.1140      12-121.9927      13-120.9910      14-122.1796      15-121.6131
      16-121.9906      17-121.3093      18-121.5002      19-121.7516      20-121.9566
      21-122.2177      22-121.2992      23-120.4848      24-121.9109      25-121.9421
      26-122.0261      27-121.1952      28-121.3459      29-121.7939      30-121.1657
      31-121.8572      32-121.8004      33 -39.3280      34 -39.7817      35 -92.8773
      36 -92.7255      37 -92.8871      38 -66.8698      39 -66.9150      40 -66.7767
```

| Site | Energy at the core (eV) | Below the element's mean (eV) | Madelung potential of the Bader charges (V) | Of the nominal charges (V) |
| --- | --- | --- | --- | --- |
| Ge1 | -39.328 | -0.23 | -28.43 | -40.49 |
| Ge2 | -39.782 | +0.23 | -27.81 | -39.61 |
| Bi1 | -66.870 | +0.02 | -20.13 | -26.30 |
| Bi2 | -66.915 | +0.06 | -19.48 | -25.48 |
| Bi3 | -66.777 | -0.08 | -19.67 | -25.50 |
| Sb1 | -92.877 | +0.05 | -30.45 | -44.69 |
| Sb2 | -92.725 | -0.10 | -30.27 | -44.57 |
| Sb3 | -92.887 | +0.06 | -30.13 | -44.33 |
| F1 | -121.143 | -0.51 | +8.02 | +12.46 |
| F2 | -121.742 | +0.09 | +9.93 | +13.74 |
| F3 | -121.360 | -0.29 | +8.41 | +13.13 |
| F4 | -121.799 | +0.15 | +11.07 | +15.03 |
| F5 | -121.942 | +0.29 | +10.52 | +15.04 |
| F6 | -121.361 | -0.29 | +10.56 | +14.26 |
| F7 | -121.879 | +0.23 | +10.40 | +15.04 |
| F8 | -121.732 | +0.08 | +10.95 | +14.95 |
| F9 | -121.734 | +0.08 | +9.91 | +13.71 |
| F10 | -121.672 | +0.02 | +9.90 | +13.34 |
| F11 | -122.114 | +0.46 | +10.77 | +15.40 |
| F12 | -121.993 | +0.34 | +10.49 | +15.17 |
| F13 | -120.991 | -0.66 | +7.84 | +12.19 |
| F14 | -122.180 | +0.53 | +10.68 | +15.18 |
| F15 | -121.613 | -0.04 | +9.90 | +13.66 |
| F16 | -121.991 | +0.34 | +10.65 | +14.28 |
| F17 | -121.309 | -0.34 | +9.04 | +11.44 |
| F18 | -121.500 | -0.15 | +9.48 | +14.15 |
| F19 | -121.752 | +0.10 | +10.00 | +14.84 |
| F20 | -121.957 | +0.31 | +10.36 | +15.02 |
| F21 | -122.218 | +0.57 | +10.85 | +15.28 |
| F22 | -121.299 | -0.35 | +8.12 | +12.70 |
| F23 | -120.485 | -1.17 | +7.37 | +10.92 |
| F24 | -121.911 | +0.26 | +10.40 | +14.93 |
| F25 | -121.942 | +0.29 | +9.94 | +13.76 |
| F26 | -122.026 | +0.38 | +10.08 | +14.49 |
| F27 | -121.195 | -0.45 | +7.74 | +12.23 |
| F28 | -121.346 | -0.30 | +8.96 | +11.29 |
| F29 | -121.794 | +0.14 | +9.61 | +13.08 |
| F30 | -121.166 | -0.48 | +7.70 | +12.18 |
| F31 | -121.857 | +0.21 | +9.64 | +13.23 |
| F32 | -121.800 | +0.15 | +10.22 | +14.76 |

The Madelung potentials are Ewald sums over point charges at the other nuclei. A higher one binds electrons more tightly, but it leaves out the atom's own charge and the shapes of its neighbours, so it need not follow small shifts. Their energy, E = ½ Σ qV, is -10.27 eV per atom with the Bader charges and -20.76 with the nominal ones.

## Inelastic neutron scattering of polymorph S6

The phonons here are calculated in the learned interatomic potential that was used for the structure search.

A neutron that creates a phonon loses that phonon's energy, so the scattering at each momentum transfer Q maps the spectrum. For one mode of angular frequency ω and eigenvector e, the strength is |Σ b·exp(−Q·U·Q/2)·(Q·e)/√m|²·(n + 1)·ħ/(2ω). Σ runs over the primitive cell's N atoms, b is the natural element's coherent scattering length in pymatgen's table, U the atom's mean square displacement, m its mass and n the mode's occupation. The dynamical matrix is taken at Q with the atoms' positions in its phases, so e already holds the phase factor through which the atoms interfere. S(Q, E) is the sum of the strengths in an energy bin, averaged over the directions of Q, and divided by N and by the bin's width. Modes under 0.1 THz are left out.

### Polymorph S6

The phonons are the learned potential's, from a supercell of 2520 atoms. In each of 40 shells of Q, 0.25 1/Å thick, 100 vectors were drawn at random. The table gives S(Q, E) in thousandths of fm² per meV and atom, averaged over ranges of Q in 1/Å. Empty rows are skipped. Below the optical modes the scattering comes from few of the vectors, and is the least sure. Warming fills the low modes, but its thermal factor also weakens every one-phonon line, so the warm spectrum can lie under the cold one at high energies.

| Energy (meV) | 20 K, Q 0 to 2 | 20 K, Q 2 to 4 | 20 K, Q 4 to 6 | 20 K, Q 6 to 8 | 20 K, Q 8 to 10 | 300 K, Q 2 to 10 |
| --- | --- | --- | --- | --- | --- | --- |
| 0.0 to 2.5 | 5.3 | 70.6 | 166.6 | 280.7 | 377.0 | 636.3 |
| 2.5 to 5.1 | 5.6 | 72.9 | 174.9 | 281.3 | 362.0 | 441.8 |
| 5.1 to 7.6 | 5.3 | 58.1 | 143.5 | 239.2 | 311.1 | 264.2 |
| 7.6 to 10.2 | 4.6 | 50.3 | 126.0 | 208.7 | 261.1 | 169.5 |
| 10.2 to 12.7 | 2.8 | 40.7 | 95.1 | 152.7 | 209.7 | 113.0 |
| 12.7 to 15.3 | 3.6 | 46.2 | 114.5 | 186.4 | 245.4 | 113.6 |
| 15.3 to 17.8 | 2.0 | 18.7 | 48.0 | 76.7 | 108.3 | 50.2 |
| 17.8 to 20.4 | 1.6 | 18.3 | 45.9 | 76.7 | 106.4 | 44.9 |
| 20.4 to 22.9 | 1.8 | 20.7 | 49.5 | 81.1 | 109.5 | 39.3 |
| 22.9 to 25.5 | 2.2 | 20.5 | 50.0 | 81.5 | 110.3 | 32.2 |
| 25.5 to 28.0 | 1.8 | 16.7 | 40.4 | 67.3 | 92.6 | 27.3 |
| 28.0 to 30.6 | 1.2 | 10.1 | 25.2 | 42.6 | 58.2 | 18.6 |
| 30.6 to 33.1 | 1.5 | 9.5 | 22.6 | 37.9 | 50.6 | 11.4 |
| 33.1 to 35.7 | 3.3 | 17.0 | 41.4 | 71.9 | 97.9 | 21.3 |
| 35.7 to 38.2 | 3.6 | 15.6 | 38.4 | 67.3 | 93.4 | 21.5 |
| 38.2 to 40.8 | 1.9 | 9.6 | 23.5 | 42.0 | 58.6 | 14.4 |
| 40.8 to 43.3 | 2.0 | 8.8 | 22.9 | 42.5 | 59.9 | 16.0 |
| 43.3 to 45.9 | 1.2 | 6.2 | 16.4 | 30.8 | 43.0 | 12.0 |
| 45.9 to 48.4 | 0.9 | 4.0 | 10.3 | 19.5 | 27.4 | 7.8 |
| 48.4 to 51.0 | 0.4 | 1.7 | 5.0 | 9.6 | 14.1 | 3.9 |
| 51.0 to 53.5 | 0.3 | 2.0 | 5.5 | 10.8 | 14.1 | 4.1 |
| 53.5 to 56.1 | 0.2 | 1.6 | 4.1 | 7.1 | 9.2 | 2.9 |
| 56.1 to 58.6 | 0.3 | 2.1 | 5.7 | 10.2 | 14.4 | 4.1 |
| 58.6 to 61.2 | 0.5 | 4.6 | 11.1 | 19.9 | 27.8 | 7.8 |
| 61.2 to 63.7 | 0.2 | 1.7 | 4.6 | 7.9 | 10.5 | 2.2 |
| 63.7 to 66.3 | 0.4 | 3.8 | 9.5 | 16.6 | 24.1 | 5.5 |
| 66.3 to 68.8 | 0.4 | 2.9 | 7.1 | 11.6 | 17.0 | 3.9 |
| 68.8 to 71.4 | 0.6 | 4.0 | 9.5 | 15.9 | 24.5 | 5.8 |
| 71.4 to 73.9 | 0.3 | 1.6 | 3.7 | 6.4 | 9.5 | 2.3 |
| 73.9 to 76.5 | 0.5 | 2.6 | 7.0 | 10.8 | 16.5 | 3.7 |
| 76.5 to 79.0 | 0.7 | 2.4 | 6.4 | 11.5 | 17.0 | 4.0 |
| 79.0 to 81.6 | 0.8 | 2.5 | 6.4 | 12.0 | 19.1 | 4.2 |
| 81.6 to 84.1 | 0.9 | 3.2 | 8.8 | 16.3 | 23.2 | 4.3 |
| 86.7 to 89.2 | 0.5 | 2.5 | 5.9 | 9.3 | 15.2 | 2.4 |
| 89.2 to 91.8 | 0.5 | 2.6 | 6.4 | 10.2 | 15.8 | 2.8 |
| 91.8 to 94.3 | 0.2 | 0.9 | 2.3 | 3.6 | 5.5 | 1.0 |
| 96.9 to 99.4 | 0.2 | 1.0 | 2.1 | 4.6 | 6.1 | 1.5 |

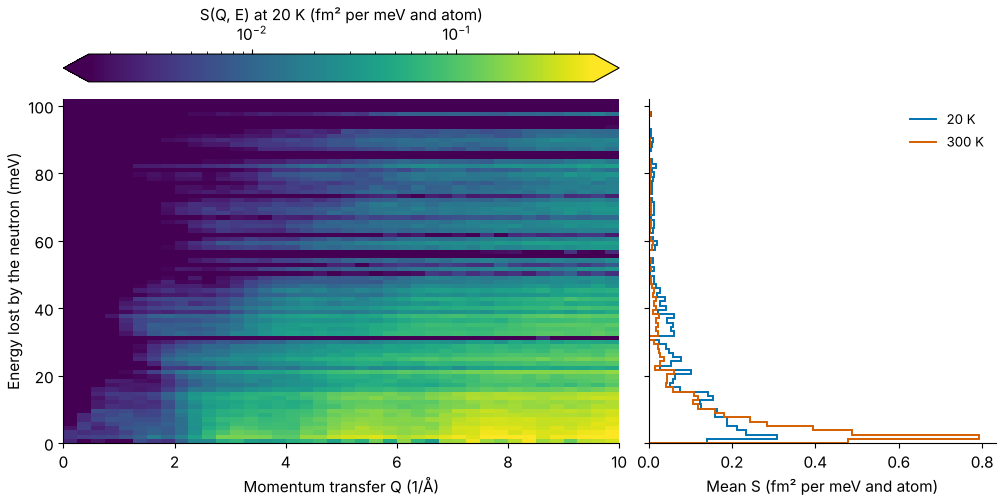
The coherent one-phonon scattering by a powder of S6 at 20 K (left, on a logarithmic scale), and its mean over Q from 2 to 10 1/Å at two temperatures (right). The speckle comes from sampling 100 vectors in each shell of Q.

These are the peaks of the mean spectrum at 20 K. A peak is a bin, 1.27 meV wide, that stands over three combined standard errors above the dip between it and any higher one. The search starts after the first bin that lies wholly above 0.1 THz, and at most the ten highest are listed. The spectrum is highest at 1.9 meV, with S = 0.3075 ±0.0085, but that bin doesn't pass this test, so the table omits it.

| Energy (meV) | THz | S (fm² per meV and atom) | Standard error of S over ten batches of directions |
| --- | --- | --- | --- |
| 13.4 | 3.24 | 0.1535 | ±0.0021 |
| 21.0 | 5.09 | 0.1022 | ±0.0008 |
| 24.9 | 6.01 | 0.0775 | ±0.0012 |
| 32.5 | 7.86 | 0.0599 | ±0.0010 |
| 35.1 | 8.48 | 0.0596 | ±0.0008 |
| 37.6 | 9.09 | 0.0619 | ±0.0006 |
| 40.2 | 9.71 | 0.0430 | ±0.0003 |
| 42.7 | 10.33 | 0.0385 | ±0.0006 |
| 45.3 | 10.94 | 0.0278 | ±0.0004 |
| 59.3 | 14.34 | 0.0212 | ±0.0004 |

### Limits

As a test, six supercells were drawn from the harmonic phonons' own distribution of displacements, with zero-point motion. This is the rms force that the harmonic constants miss in them, as a share of the whole, at the first of 100, 300 and 600 K where it passes 40%. The test's supercell is smaller than the phonons', and has harmonic constants of its own. A large share need not shift an element's mean frequency much.

| T (K) | All atoms of S6 | F | Ge | Sb | Bi |
| --- | --- | --- | --- | --- | --- |
| 300 | 45% | 49% | 34% | 36% | 48% |

The bars cover the sampling alone. Incoherent scattering, absorption, scattering by several phonons and the modes' widths are left out, as is which Q and E an instrument can reach. For these phonons DFT's structure of S6 was relaxed afresh in the learned potential, which changed it by 1.8% in volume and up to 0.35 Å in an atom's place. The phonons are those of the result, which can differ from the search's structure too. With the force constants interpolated between the supercell's own wave vectors, S6 has imaginary modes down to 0.25i THz, which are left out of any sum that meets them. At q = (−1/13, 2/13, −1/13) in the conventional cell's reciprocal axes, interpolation gives 0.25i THz, and a supercell that holds that wave vector gives 0.22 THz. So that mode is an artefact of the interpolation. In S6 45% of the rms force at 300 K isn't harmonic, so its values at that temperature and above are rough. No separate long-range electric term is added to the phonons, so the splitting of longitudinal from transverse optical modes is missing at Γ and rough near it.

## Powder patterns and thermal motion of polymorph S6

DFT here is VASP in r²SCAN+rVV10.

The phonons here are calculated in the learned interatomic potential that was used for the structure search.

A powder pattern is how a laboratory would recognise the phase. The lines' places follow from the cell by Bragg's law, λ = 2d sin θ, and their strengths from the structure factor F = Σ f·exp(−2π² g·U·g)·exp(2πi g·r), summed over the atoms. Here g is the reciprocal vector of length 1/d, r an atom's place, U its tensor of mean square displacements, and f its scattering strength. For X-rays f starts at the atomic number and falls with sin θ/λ, and for neutrons it's a fixed length, which doesn't grow with the atomic number. Both come from standard tables for neutral, natural atoms. The wavelength is set to λ = 1.5406 Å (copper Kα₁) throughout.

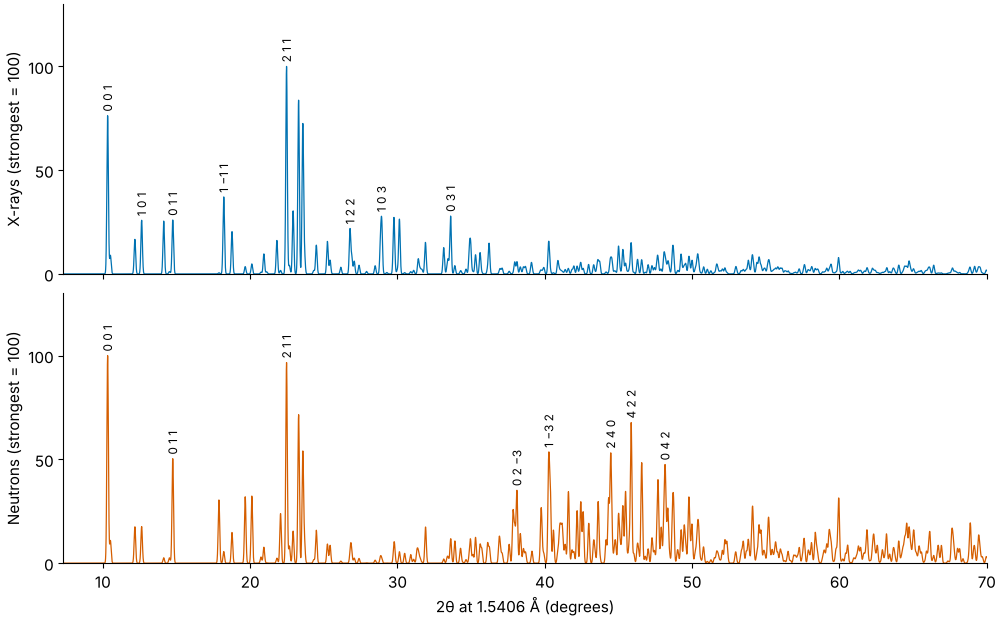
The calculated powder pattern of S6, for X-rays (top) and neutrons (bottom). Lines are given a full width of 0.12°, and some strong peaks are labelled, in the conventional cell of S6, by the reflection that adds the most at their top.

### Polymorph S6

DFT's static cell, in P1, has a = 8.111, b = 8.687 and c = 9.298 Å, with α = 84.3°, β = 67.0° and γ = 75.4°. No thermal expansion could be calculated for it, so that cell is used, and a warm sample's lines would shift.

#### Thermal motion

An atom of mass m has U = Σ E·e·e*/(m·ω²), averaged over the mesh's wave vectors and summed over the branches, where E is a mode's energy with its zero-point part and e the atom's part of its eigenvector. These come from the learned potential's harmonic phonons, on a mesh of 8×8×8. A finite mesh misses a little of the longest waves' motion. At 300 K the distinct sites have the following, in Å², with B = 8π²U for the mean.

| Element and Wyckoff letter | x | y | z | Least U | Middle | Greatest | Mean U | B |
| --- | --- | --- | --- | --- | --- | --- | --- | --- |
| F a | 0.2526 | 0.8033 | 0.2092 | 0.0201 | 0.0303 | 0.0884 | 0.0463 | 3.65 |
| F a | 0.1596 | 0.9166 | 0.9305 | 0.0142 | 0.0171 | 0.0319 | 0.0211 | 1.66 |
| F a | 0.2484 | 0.0879 | 0.1042 | 0.0131 | 0.0499 | 0.0808 | 0.0479 | 3.78 |
| F a | 0.4128 | 0.0278 | 0.7160 | 0.0103 | 0.0275 | 0.0782 | 0.0387 | 3.05 |
| F a | 0.4905 | 0.4655 | 0.6717 | 0.0162 | 0.0185 | 0.0486 | 0.0278 | 2.19 |
| F a | 0.5115 | 0.6941 | 0.8588 | 0.0113 | 0.0296 | 0.0416 | 0.0275 | 2.17 |
| F a | 0.8111 | 0.4766 | 0.4693 | 0.0148 | 0.0212 | 0.0456 | 0.0272 | 2.15 |
| F a | 0.8248 | 0.7511 | 0.7106 | 0.0119 | 0.0192 | 0.0369 | 0.0226 | 1.79 |
| F a | 0.2078 | 0.1019 | 0.5568 | 0.0155 | 0.0229 | 0.0301 | 0.0229 | 1.80 |
| F a | 0.9131 | 0.7074 | 0.9436 | 0.0115 | 0.0183 | 0.0354 | 0.0217 | 1.72 |
| F a | 0.6640 | 0.2105 | 0.4959 | 0.0164 | 0.0226 | 0.0442 | 0.0277 | 2.19 |
| F a | 0.1503 | 0.3191 | 0.3133 | 0.0195 | 0.0323 | 0.0823 | 0.0447 | 3.53 |
| F a | 0.9181 | 0.9929 | 0.2182 | 0.0150 | 0.0305 | 0.0786 | 0.0414 | 3.27 |
| F a | 0.9999 | 0.9546 | 0.4766 | 0.0183 | 0.0254 | 0.0501 | 0.0313 | 2.47 |
| F a | 0.6204 | 0.9090 | 0.9425 | 0.0126 | 0.0180 | 0.0251 | 0.0186 | 1.47 |
| F a | 0.9544 | 0.9873 | 0.7849 | 0.0098 | 0.0165 | 0.0334 | 0.0199 | 1.57 |
| F a | 0.8305 | 0.2466 | 0.6735 | 0.0120 | 0.0184 | 0.0328 | 0.0211 | 1.66 |
| F a | 0.7549 | 0.8268 | 0.4575 | 0.0214 | 0.0322 | 0.0697 | 0.0411 | 3.24 |
| F a | 0.3888 | 0.4682 | 0.0855 | 0.0129 | 0.0455 | 0.2355 | 0.0980 | 7.74 |
| F a | 0.0105 | 0.6702 | 0.1771 | 0.0166 | 0.0337 | 0.0684 | 0.0396 | 3.13 |
| F a | 0.5071 | 0.2242 | 0.8938 | 0.0203 | 0.0283 | 0.1894 | 0.0793 | 6.26 |
| F a | 0.5130 | 0.1693 | 0.1834 | 0.0289 | 0.0499 | 0.1478 | 0.0755 | 5.96 |
| F a | 0.6067 | 0.6427 | 0.1032 | 0.0128 | 0.0329 | 0.0435 | 0.0297 | 2.35 |
| F a | 0.3818 | 0.3832 | 0.4498 | 0.0142 | 0.0240 | 0.0588 | 0.0323 | 2.55 |
| F a | 0.2694 | 0.8094 | 0.6706 | 0.0171 | 0.0191 | 0.0333 | 0.0232 | 1.83 |
| F a | 0.1603 | 0.3835 | 0.0125 | 0.0190 | 0.0298 | 0.0750 | 0.0413 | 3.26 |
| F a | 0.5100 | 0.6473 | 0.4159 | 0.0168 | 0.0353 | 0.0599 | 0.0374 | 2.95 |
| F a | 0.1539 | 0.5232 | 0.7214 | 0.0112 | 0.0197 | 0.0410 | 0.0240 | 1.89 |
| F a | 0.8095 | 0.4893 | 0.8383 | 0.0124 | 0.0182 | 0.0366 | 0.0224 | 1.77 |
| F a | 0.7390 | 0.3787 | 0.2396 | 0.0167 | 0.0298 | 0.0676 | 0.0380 | 3.00 |
| F a | 0.0894 | 0.2151 | 0.8146 | 0.0129 | 0.0177 | 0.0454 | 0.0253 | 2.00 |
| F a | 0.0755 | 0.6342 | 0.4399 | 0.0149 | 0.0262 | 0.0296 | 0.0236 | 1.86 |
| Ge a | 0.7043 | 0.6933 | 0.9122 | 0.0091 | 0.0123 | 0.0139 | 0.0118 | 0.93 |
| Ge a | 0.1860 | 0.0127 | 0.7445 | 0.0085 | 0.0111 | 0.0279 | 0.0158 | 1.25 |
| Sb a | 0.6004 | 0.4341 | 0.4473 | 0.0124 | 0.0156 | 0.0228 | 0.0169 | 1.34 |
| Sb a | 0.0034 | 0.8160 | 0.3223 | 0.0120 | 0.0148 | 0.0282 | 0.0183 | 1.45 |
| Sb a | 0.3309 | 0.2668 | 0.1081 | 0.0125 | 0.0195 | 0.0504 | 0.0275 | 2.17 |
| Bi a | 0.0414 | 0.3865 | 0.6053 | 0.0113 | 0.0133 | 0.0164 | 0.0136 | 1.08 |
| Bi a | 0.2194 | 0.6348 | 0.8861 | 0.0100 | 0.0123 | 0.0169 | 0.0131 | 1.03 |
| Bi a | 0.7190 | 0.0334 | 0.6989 | 0.0090 | 0.0136 | 0.0266 | 0.0164 | 1.29 |

| T (K) | Mean U of F | Mean U of Ge | Mean U of Sb | Mean U of Bi |
| --- | --- | --- | --- | --- |
| 0 | 0.0051 | 0.0016 | 0.0017 | 0.0012 |
| 100 | 0.0133 | 0.0050 | 0.0072 | 0.0050 |
| 200 | 0.0242 | 0.0093 | 0.0140 | 0.0096 |
| 300 | 0.0356 | 0.0138 | 0.0209 | 0.0144 |
| 400 | 0.0471 | 0.0183 | 0.0278 | 0.0191 |
| 600 | 0.0702 | 0.0273 | 0.0417 | 0.0286 |
| 900 | 0.1050 | 0.0409 | 0.0625 | 0.0429 |

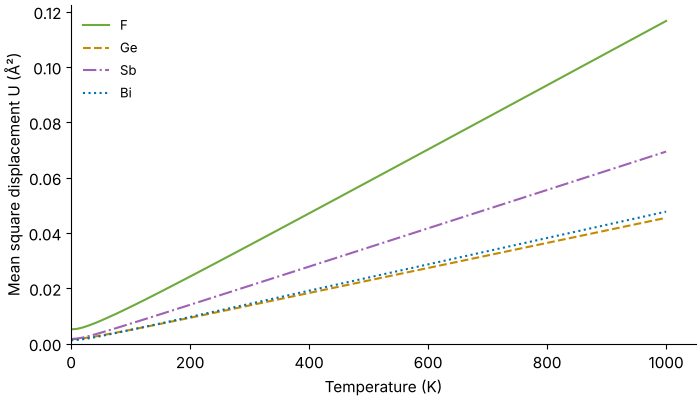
The harmonic mean square displacement along one direction in S6, averaged over directions and over each element's atoms. What remains at 0 K is zero-point motion.

#### The strongest X-ray line, worked through

For 2 1 1, d = 3.9538 Å, so 2θ = 22.47° and sin θ/λ = 0.1265 per Å. Each element's sum is over its atoms in the calculated cell of 40, and holds their phases and thermal factors.

| Element | f (electrons) | Sum, real part | Imaginary part |
| --- | --- | --- | --- |
| F | 7.93 | 2.368 | 1.213 |
| Ge | 28.47 | 1.665 | 0.805 |
| Sb | 45.57 | 2.380 | 1.467 |
| Bi | 76.35 | 2.309 | 1.063 |

Adding f times each sum gives |F| = 394.7 electrons. The line's strength is |F|² times the number of equivalent reflections, 2, times the Lorentz and polarisation factor (1 + cos²2θ)/(sin²θ·cos θ) = 49.8. Neutrons have the same form without the factor 1 + cos²2θ.

#### Lines

From 2θ = 3.1° to 70°, 416 distinct reflections reach 1% of the strongest for X-rays or for neutrons. These are the 150 strongest. Reflections that overlap are listed apart.

| h k l | d (Å) | 2θ (°) | Equivalents | X-ray F (electrons) | X-ray strength (strongest = 100) | Neutron F (fm) | Neutron strength (strongest = 100) |
| --- | --- | --- | --- | --- | --- | --- | --- |
| 0 0 1 | 8.5608 | 10.32 | 2 | 155.6 | 76.2 | 31.9 | 100.0 |
| 0 1 0 | 8.4078 | 10.51 | 2 | 54.2 | 8.9 | 10.7 | 10.8 |
| 1 0 0 | 7.2638 | 12.17 | 2 | 86.0 | 16.7 | 15.7 | 17.5 |
| 1 0 1 | 7.0012 | 12.63 | 2 | 111.2 | 25.9 | 16.4 | 17.6 |
| 1 1 0 | 6.2622 | 14.13 | 2 | 123.6 | 25.5 | 7.0 | 2.6 |
| 0 1 1 | 6.0032 | 14.74 | 2 | 122.3 | 22.9 | 31.6 | 48.4 |
| 1 −1 0 | 4.9569 | 17.88 | 2 | 23.5 | 0.6 | 30.3 | 30.4 |
| 1 −1 1 | 4.8686 | 18.21 | 2 | 193.5 | 37.1 | 13.2 | 5.6 |
| 1 0 −1 | 4.7248 | 18.77 | 2 | 147.9 | 20.4 | 22.1 | 14.8 |
| 1 0 2 | 4.5111 | 19.66 | 2 | 64.7 | 3.5 | 34.0 | 32.0 |
| 1 1 −1 | 4.4114 | 20.11 | 2 | 77.3 | 4.8 | 35.0 | 32.4 |
| 1 1 2 | 4.2409 | 20.93 | 2 | 113.9 | 9.7 | 17.7 | 7.7 |
| 1 2 0 | 4.0710 | 21.81 | 2 | 153.7 | 16.1 | 10.3 | 2.4 |
| 1 2 1 | 4.0258 | 22.06 | 2 | 50.5 | 1.7 | 32.9 | 23.9 |
| 2 1 1 | 3.9538 | 22.47 | 2 | 394.7 | 100.0 | 67.4 | 96.7 |
| 2 0 1 | 3.9204 | 22.66 | 2 | 80.3 | 4.1 | 19.8 | 8.2 |
| −1 1 1 | 3.8779 | 22.91 | 2 | 222.1 | 30.4 | 27.4 | 15.4 |
| 0 1 2 | 3.8169 | 23.29 | 2 | 370.7 | 81.9 | 58.2 | 67.3 |
| 0 2 −1 | 3.7712 | 23.57 | 2 | 349.9 | 71.1 | 52.2 | 53.0 |
| 1 −1 2 | 3.7537 | 23.68 | 2 | 129.2 | 9.6 | 23.0 | 10.2 |
| 2 0 0 | 3.6319 | 24.49 | 2 | 160.8 | 13.9 | 29.6 | 15.9 |
| 2 1 2 | 3.5253 | 25.24 | 2 | 176.5 | 15.7 | 23.3 | 9.2 |
| 2 0 2 | 3.5006 | 25.42 | 2 | 115.7 | 6.6 | 22.6 | 8.6 |
| 1 2 2 | 3.3268 | 26.78 | 2 | 219.5 | 21.4 | 12.5 | 2.4 |
| 1 −2 0 | 3.3198 | 26.83 | 2 | 10.9 | 0.1 | 21.9 | 7.3 |
| 2 2 1 | 3.3120 | 26.90 | 2 | 134.6 | 8.0 | 14.2 | 3.0 |
| 1 −2 1 | 3.2921 | 27.06 | 2 | 119.0 | 6.1 | 12.8 | 2.4 |
| 1 1 −2 | 3.0925 | 28.85 | 2 | 196.1 | 14.6 | 15.2 | 3.0 |
| 1 0 3 | 3.0836 | 28.93 | 2 | 221.6 | 18.5 | 6.6 | 0.6 |
| 2 −1 2 | 3.0010 | 29.75 | 2 | 233.4 | 19.3 | 14.5 | 2.6 |
| 0 2 −2 | 2.9970 | 29.79 | 2 | 161.4 | 9.2 | 22.9 | 6.5 |
| 2 0 −1 | 2.9637 | 30.13 | 2 | 276.2 | 26.4 | 21.3 | 5.5 |
| 1 3 0 | 2.8459 | 31.41 | 2 | 149.2 | 7.0 | 21.0 | 5.0 |
| 0 3 0 | 2.8026 | 31.91 | 2 | 192.6 | 11.3 | 38.6 | 16.2 |
| 0 1 −3 | 2.7009 | 33.14 | 2 | 196.0 | 10.8 | 13.3 | 1.8 |
| 0 3 1 | 2.6647 | 33.60 | 2 | 317.8 | 27.6 | 29.5 | 8.7 |
| 3 1 2 | 2.6422 | 33.90 | 2 | 45.7 | 0.6 | 25.5 | 6.3 |
| 2 2 3 | 2.5703 | 34.88 | 2 | 211.4 | 11.3 | 19.3 | 3.4 |
| 3 0 2 | 2.5652 | 34.95 | 2 | 107.3 | 2.9 | 28.1 | 7.3 |
| 2 −2 1 | 2.5639 | 34.97 | 2 | 205.5 | 10.6 | 19.2 | 3.4 |
| 2 −1 3 | 2.5408 | 35.30 | 2 | 194.3 | 9.3 | 37.1 | 12.4 |
| 2 3 0 | 2.5195 | 35.60 | 2 | 206.5 | 10.3 | 31.3 | 8.7 |
| 3 2 1 | 2.5115 | 35.72 | 2 | 52.2 | 0.7 | 27.3 | 6.6 |
| 3 1 0 | 2.4851 | 36.11 | 2 | 98.2 | 2.2 | 32.8 | 9.4 |
| 2 −2 0 | 2.4785 | 36.21 | 2 | 229.3 | 12.2 | 10.2 | 0.9 |
| 2 −2 2 | 2.4343 | 36.90 | 2 | 24.8 | 0.1 | 33.6 | 9.4 |
| 3 1 3 | 2.3916 | 37.58 | 2 | 77.8 | 1.3 | 33.5 | 9.1 |
| 1 −2 3 | 2.3755 | 37.84 | 2 | 38.5 | 0.3 | 55.3 | 24.3 |
| 2 1 −2 | 2.3688 | 37.95 | 2 | 155.8 | 5.1 | 39.0 | 12.1 |
| 2 0 −2 | 2.3624 | 38.06 | 2 | 16.6 | 0.1 | 28.2 | 6.3 |
| 0 2 −3 | 2.3593 | 38.11 | 2 | 166.3 | 5.7 | 62.3 | 30.6 |
| 0 3 2 | 2.3464 | 38.33 | 2 | 87.6 | 1.6 | 37.6 | 11.0 |
| 3 0 3 | 2.3337 | 38.55 | 2 | 126.7 | 3.2 | 29.7 | 6.8 |
| −1 3 1 | 2.2659 | 39.75 | 2 | 50.7 | 0.5 | 42.0 | 12.9 |
| 1 1 4 | 2.2654 | 39.76 | 2 | 45.6 | 0.4 | 38.0 | 10.5 |
| 1 −3 2 | 2.2388 | 40.25 | 2 | 246.0 | 11.1 | 69.8 | 34.7 |
| −1 1 3 | 2.2363 | 40.30 | 2 | 184.6 | 6.2 | 54.7 | 21.3 |
| −2 2 1 | 2.2319 | 40.38 | 2 | 76.2 | 1.1 | 65.0 | 30.0 |
| 1 3 −2 | 2.2211 | 40.58 | 2 | 56.7 | 0.6 | 47.6 | 15.9 |
| 2 3 3 | 2.1992 | 41.01 | 2 | 42.5 | 0.3 | 40.5 | 11.3 |
| 3 −1 0 | 2.1952 | 41.09 | 2 | 91.6 | 1.5 | 42.3 | 12.3 |
| −2 1 2 | 2.1903 | 41.18 | 2 | 75.9 | 1.0 | 48.1 | 15.8 |
| 1 −1 4 | 2.1801 | 41.38 | 2 | 104.8 | 1.9 | 35.5 | 8.5 |
| 3 1 −1 | 2.1708 | 41.57 | 2 | 95.2 | 1.5 | 43.0 | 12.5 |
| 2 −2 3 | 2.1684 | 41.62 | 2 | 92.6 | 1.5 | 61.5 | 25.4 |
| 1 4 0 | 2.1572 | 41.84 | 2 | 111.0 | 2.1 | 30.5 | 6.2 |
| 0 0 4 | 2.1402 | 42.19 | 2 | 151.4 | 3.8 | 62.1 | 25.3 |
| 3 0 −1 | 2.1281 | 42.44 | 2 | 175.6 | 5.0 | 60.9 | 24.1 |
| 2 2 4 | 2.1205 | 42.60 | 2 | 128.5 | 2.7 | 61.7 | 24.6 |
| 2 −1 4 | 2.1032 | 42.97 | 2 | 168.1 | 4.5 | 41.3 | 10.8 |
| 0 4 0 | 2.1019 | 43.00 | 2 | 27.7 | 0.1 | 37.7 | 9.0 |
| 1 2 4 | 2.0873 | 43.31 | 2 | 125.7 | 2.5 | 39.2 | 9.7 |
| 0 1 −4 | 2.0733 | 43.62 | 2 | 169.0 | 4.4 | 67.5 | 28.2 |
| 2 −3 1 | 2.0494 | 44.16 | 2 | 79.8 | 1.0 | 43.0 | 11.2 |
| 0 4 1 | 2.0421 | 44.32 | 2 | 35.8 | 0.2 | 67.3 | 27.2 |
| 2 4 0 | 2.0355 | 44.47 | 2 | 154.6 | 3.5 | 87.7 | 46.0 |
| 3 3 3 | 2.0322 | 44.55 | 2 | 195.0 | 5.6 | 42.2 | 10.6 |
| 1 4 2 | 2.0214 | 44.80 | 2 | 77.1 | 0.9 | 38.9 | 9.0 |
| 2 4 2 | 2.0129 | 45.00 | 2 | 302.7 | 13.1 | 61.6 | 22.2 |
| −1 3 2 | 2.0089 | 45.09 | 2 | 112.0 | 1.8 | 38.2 | 8.5 |
| −1 2 3 | 2.0005 | 45.29 | 2 | 268.1 | 10.1 | 61.1 | 21.7 |
| 4 1 1 | 1.9928 | 45.48 | 2 | 191.2 | 5.1 | 77.2 | 34.3 |
| 1 −3 3 | 1.9777 | 45.85 | 2 | 187.6 | 4.8 | 51.3 | 14.9 |
| 4 2 2 | 1.9769 | 45.87 | 2 | 273.2 | 10.2 | 96.4 | 52.7 |
| 4 0 2 | 1.9602 | 46.28 | 2 | 181.8 | 4.4 | 37.2 | 7.7 |
| 4 1 3 | 1.9488 | 46.57 | 2 | 212.5 | 6.0 | 84.2 | 39.2 |
| 4 2 1 | 1.9469 | 46.61 | 2 | 99.2 | 1.3 | 48.5 | 13.0 |
| 4 0 1 | 1.9313 | 47.01 | 2 | 185.6 | 4.5 | 35.6 | 6.9 |
| 2 1 −3 | 1.9214 | 47.27 | 2 | 174.5 | 3.9 | 46.6 | 11.7 |
| 0 2 4 | 1.9085 | 47.61 | 2 | 198.9 | 5.0 | 44.1 | 10.4 |
| 4 2 3 | 1.9062 | 47.67 | 2 | 180.1 | 4.1 | 54.8 | 15.9 |
| 0 2 −4 | 1.9061 | 47.67 | 2 | 70.8 | 0.6 | 40.2 | 8.6 |
| 1 −4 0 | 1.9046 | 47.71 | 2 | 137.4 | 2.4 | 53.0 | 14.9 |
| 2 3 4 | 1.8974 | 47.90 | 2 | 89.5 | 1.0 | 55.4 | 16.1 |
| 4 0 3 | 1.8909 | 48.08 | 2 | 127.4 | 2.0 | 48.0 | 12.0 |
| 0 4 2 | 1.8879 | 48.16 | 2 | 180.4 | 4.0 | 83.2 | 36.1 |
| 0 4 −2 | 1.8856 | 48.22 | 2 | 185.2 | 4.2 | 49.7 | 12.9 |
| 3 4 1 | 1.8811 | 48.35 | 2 | 199.4 | 4.8 | 69.3 | 24.9 |
| 1 0 −4 | 1.8697 | 48.66 | 2 | 202.7 | 4.9 | 56.8 | 16.5 |
| 4 1 0 | 1.8666 | 48.74 | 2 | 199.7 | 4.8 | 63.6 | 20.7 |
| 1 3 4 | 1.8490 | 49.24 | 2 | 251.3 | 7.4 | 37.6 | 7.1 |
| 1 1 −4 | 1.8481 | 49.27 | 2 | 140.7 | 2.3 | 43.3 | 9.4 |
| 2 0 5 | 1.8413 | 49.46 | 2 | 162.2 | 3.0 | 58.2 | 16.9 |
| 4 3 2 | 1.8377 | 49.56 | 2 | 200.8 | 4.6 | 39.6 | 7.8 |
| 2 2 −3 | 1.8311 | 49.75 | 2 | 129.2 | 1.9 | 61.5 | 18.7 |
| 2 −3 3 | 1.8296 | 49.80 | 2 | 111.7 | 1.4 | 36.7 | 6.6 |
| 1 0 5 | 1.8285 | 49.83 | 2 | 94.3 | 1.0 | 42.1 | 8.7 |
| 1 4 3 | 1.8239 | 49.96 | 2 | 107.9 | 1.3 | 40.0 | 7.8 |
| 3 3 4 | 1.8229 | 49.99 | 2 | 143.4 | 2.3 | 45.4 | 10.1 |
| 4 −1 2 | 1.8111 | 50.34 | 2 | 195.4 | 4.2 | 37.8 | 6.9 |
| 1 1 5 | 1.8095 | 50.39 | 2 | 215.4 | 5.1 | 48.7 | 11.5 |
| 1 −4 2 | 1.8071 | 50.46 | 2 | 140.6 | 2.2 | 45.6 | 10.1 |
| 4 0 4 | 1.7503 | 52.22 | 2 | 168.6 | 2.9 | 48.7 | 10.8 |
| 0 0 5 | 1.7122 | 53.47 | 2 | 145.3 | 2.0 | 47.3 | 9.8 |
| 3 −2 4 | 1.7024 | 53.81 | 2 | 211.7 | 4.3 | 41.7 | 7.5 |
| 3 −3 2 | 1.6953 | 54.05 | 2 | 168.1 | 2.7 | 41.2 | 7.3 |
| 0 4 3 | 1.6936 | 54.11 | 2 | 263.8 | 6.5 | 69.5 | 20.8 |
| 0 5 0 | 1.6816 | 54.53 | 2 | 221.5 | 4.5 | 50.6 | 10.9 |
| 2 3 −3 | 1.6809 | 54.55 | 2 | 141.7 | 1.9 | 38.8 | 6.4 |
| 0 1 −5 | 1.6772 | 54.68 | 2 | 177.1 | 2.9 | 52.4 | 11.6 |
| 1 5 −1 | 1.6651 | 55.11 | 2 | 174.6 | 2.8 | 39.3 | 6.4 |
| 4 2 −1 | 1.6631 | 55.19 | 2 | 177.8 | 2.8 | 51.2 | 10.9 |
| 0 5 −1 | 1.6495 | 55.68 | 2 | 160.8 | 2.3 | 41.6 | 7.1 |
| 3 5 1 | 1.6073 | 57.27 | 2 | 117.2 | 1.1 | 41.0 | 6.6 |
| 4 0 5 | 1.5803 | 58.35 | 2 | 159.8 | 2.0 | 52.5 | 10.5 |
| 1 −5 1 | 1.5574 | 59.29 | 2 | 135.8 | 1.4 | 56.3 | 11.8 |
| 2 −4 3 | 1.5559 | 59.35 | 2 | 137.2 | 1.4 | 42.7 | 6.8 |
| 4 −2 0 | 1.5419 | 59.94 | 2 | 164.8 | 2.0 | 49.9 | 9.1 |
| 2 0 6 | 1.5418 | 59.95 | 2 | 189.6 | 2.7 | 44.9 | 7.4 |
| −2 1 4 | 1.5414 | 59.96 | 2 | 80.7 | 0.5 | 50.3 | 9.3 |
| 5 2 4 | 1.5277 | 60.56 | 2 | 105.2 | 0.8 | 47.4 | 8.1 |
| 2 4 −3 | 1.5112 | 61.29 | 2 | 150.5 | 1.6 | 45.2 | 7.2 |
| 0 4 −4 | 1.4985 | 61.87 | 2 | 167.9 | 2.0 | 53.3 | 10.0 |
| 2 −1 6 | 1.4903 | 62.25 | 2 | 97.9 | 0.7 | 43.9 | 6.7 |
| 4 2 −2 | 1.4884 | 62.33 | 2 | 142.8 | 1.4 | 57.8 | 11.5 |
| 5 2 0 | 1.4834 | 62.57 | 2 | 85.4 | 0.5 | 49.2 | 8.3 |
| 3 3 −3 | 1.4705 | 63.18 | 2 | 96.0 | 0.6 | 54.4 | 10.0 |
| 2 5 4 | 1.4535 | 64.01 | 2 | 204.2 | 2.7 | 47.6 | 7.5 |
| 5 −1 1 | 1.4454 | 64.41 | 2 | 149.0 | 1.4 | 43.5 | 6.3 |
| 3 −1 6 | 1.4442 | 64.47 | 2 | 172.7 | 1.9 | 43.4 | 6.2 |
| 4 5 3 | 1.4423 | 64.56 | 2 | 203.1 | 2.6 | 68.0 | 15.2 |
| 4 −3 1 | 1.4334 | 65.02 | 2 | 175.9 | 1.9 | 50.3 | 8.2 |
| 5 4 3 | 1.4322 | 65.07 | 2 | 85.3 | 0.5 | 50.0 | 8.1 |
| 4 0 6 | 1.4118 | 66.14 | 2 | 178.4 | 1.9 | 60.7 | 11.7 |
| 1 6 2 | 1.3972 | 66.92 | 2 | 82.3 | 0.4 | 51.8 | 8.4 |
| 4 −3 0 | 1.3844 | 67.61 | 2 | 129.0 | 1.0 | 56.3 | 9.8 |
| 4 5 4 | 1.3772 | 68.02 | 2 | 80.9 | 0.4 | 46.9 | 6.7 |
| 5 2 −1 | 1.3747 | 68.16 | 2 | 111.5 | 0.7 | 47.2 | 6.8 |
| 5 −2 2 | 1.3619 | 68.89 | 2 | 83.6 | 0.4 | 67.8 | 13.8 |
| 0 2 6 | 1.3517 | 69.48 | 2 | 148.2 | 1.2 | 46.0 | 6.3 |

### Limits

As a test, six supercells were drawn from the harmonic phonons' own distribution of displacements, with zero-point motion. This is the rms force that the harmonic constants miss in them, as a share of the whole, at the first of 100, 300 and 600 K where it passes 40%. The test's supercell is smaller than the phonons', and has harmonic constants of its own. A large share need not shift an element's mean frequency much.

| T (K) | All atoms of S6 | F | Ge | Sb | Bi |
| --- | --- | --- | --- | --- | --- |
| 300 | 45% | 49% | 34% | 36% | 48% |

Texture, absorption, anomalous scattering and diffuse scattering are left out. The peaks' angles have no error bar, since the learned potential's relaxed structure is too far from DFT's for their lines to be compared. No thermal expansion could be calculated for S6, so its cell is the static one, and a warm sample's lines would shift. For these phonons DFT's structure of S6 was relaxed afresh in the learned potential, which changed it by 1.8% in volume and up to 0.35 Å in an atom's place. Only the thermal motion and expansion come from the result, which can differ from the search's structure too. With the force constants interpolated between the supercell's own wave vectors, S6 has imaginary modes down to 0.25i THz, which are left out of any sum that meets them. At q = (−1/13, 2/13, −1/13) in the conventional cell's reciprocal axes, interpolation gives 0.25i THz, and a supercell that holds that wave vector gives 0.22 THz. So that mode is an artefact of the interpolation. In S6 45% of the rms force at 300 K isn't harmonic, so its values at that temperature and above are rough. No separate long-range electric term is added to the phonons, so the splitting of longitudinal from transverse optical modes is missing at Γ and rough near it.

## Local structure and the atoms' vibrations of polymorph S6

The phonons here are calculated in the learned interatomic potential that was used for the structure search.

Total scattering and X-ray absorption fine structure see distances between atoms, blurred by vibration. Neighbours tend to move together, so the blur is less than their separate motions would give. For two atoms joined by the unit vector d, the mean square relative displacement is σ² = d·U₁·d + d·U₂·d − 2⟨(d·u₁)(d·u₂)⟩, where U is an atom's own mean square displacement and the last term is summed over all the phonons with their phases.

### Polymorph S6

The phonons are the learned potential's, from a supercell of 2520 atoms and a mesh of 8×8×8 wave vectors. Distances are those of its static structure, with no thermal expansion.

#### Near contacts

Each row is a set of contacts that symmetry makes equal, in the first shell of its two elements. Two elements are listed if their shortest distance is within 1.25 times the larger of their nearest-neighbour distances. A shell ends at the widest gap in their distances that begins within 1.35 times the shortest. σ² is in Å². The last column is the share of the two atoms' separate motion at 300 K that their moving together removes.

| Pair | Length (Å) | In the primitive cell | σ² at 20 K | σ² at 100 K | σ² at 200 K | σ² at 300 K | σ² at 450 K | σ² at 600 K | Correlation |
| --- | --- | --- | --- | --- | --- | --- | --- | --- | --- |
| Ge–F | 1.685 | 1 | 0.0014 | 0.0014 | 0.0015 | 0.0015 | 0.0017 | 0.0020 | 94% |
| Ge–F | 1.764 | 1 | 0.0019 | 0.0019 | 0.0020 | 0.0022 | 0.0027 | 0.0033 | 89% |
| Ge–F | 1.774 | 1 | 0.0020 | 0.0021 | 0.0023 | 0.0026 | 0.0033 | 0.0041 | 93% |
| Ge–F | 1.778 | 1 | 0.0020 | 0.0021 | 0.0022 | 0.0026 | 0.0032 | 0.0040 | 93% |
| Ge–F | 1.781 | 1 | 0.0020 | 0.0020 | 0.0022 | 0.0025 | 0.0031 | 0.0038 | 89% |
| Ge–F | 1.806 | 1 | 0.0022 | 0.0023 | 0.0026 | 0.0031 | 0.0040 | 0.0051 | 91% |
| Ge–F | 1.811 | 1 | 0.0021 | 0.0022 | 0.0024 | 0.0028 | 0.0036 | 0.0045 | 88% |
| Ge–F | 1.815 | 1 | 0.0022 | 0.0023 | 0.0025 | 0.0030 | 0.0038 | 0.0048 | 88% |
| Ge–F | 1.816 | 1 | 0.0022 | 0.0023 | 0.0026 | 0.0030 | 0.0039 | 0.0049 | 92% |
| Ge–F | 1.830 | 1 | 0.0024 | 0.0025 | 0.0028 | 0.0033 | 0.0043 | 0.0055 | 87% |
| Ge–F | 1.838 | 1 | 0.0024 | 0.0025 | 0.0028 | 0.0033 | 0.0043 | 0.0054 | 84% |
| Ge–F | 1.874 | 1 | 0.0027 | 0.0029 | 0.0034 | 0.0042 | 0.0056 | 0.0072 | 81% |
| Sb–F | 1.834 | 1 | 0.0014 | 0.0014 | 0.0014 | 0.0015 | 0.0018 | 0.0021 | 95% |
| Sb–F | 1.834 | 1 | 0.0014 | 0.0014 | 0.0014 | 0.0015 | 0.0018 | 0.0021 | 96% |
| Sb–F | 1.837 | 1 | 0.0014 | 0.0014 | 0.0015 | 0.0015 | 0.0018 | 0.0021 | 95% |
| Sb–F | 1.841 | 1 | 0.0015 | 0.0015 | 0.0015 | 0.0016 | 0.0018 | 0.0021 | 97% |
| Sb–F | 1.841 | 1 | 0.0014 | 0.0014 | 0.0015 | 0.0016 | 0.0018 | 0.0021 | 98% |
| Sb–F | 1.845 | 1 | 0.0015 | 0.0015 | 0.0015 | 0.0016 | 0.0018 | 0.0022 | 95% |
| Sb–F | 1.860 | 1 | 0.0015 | 0.0016 | 0.0016 | 0.0018 | 0.0021 | 0.0025 | 96% |
| Sb–F | 1.868 | 1 | 0.0016 | 0.0017 | 0.0019 | 0.0021 | 0.0027 | 0.0033 | 92% |
| Sb–F | 1.888 | 1 | 0.0017 | 0.0017 | 0.0018 | 0.0020 | 0.0024 | 0.0029 | 96% |
| Sb–F | 1.903 | 1 | 0.0018 | 0.0018 | 0.0019 | 0.0022 | 0.0027 | 0.0033 | 94% |
| Sb–F | 1.904 | 1 | 0.0018 | 0.0018 | 0.0020 | 0.0022 | 0.0028 | 0.0034 | 93% |
| Sb–F | 1.906 | 1 | 0.0018 | 0.0018 | 0.0019 | 0.0021 | 0.0026 | 0.0032 | 95% |
| Sb–F | 1.914 | 1 | 0.0019 | 0.0019 | 0.0020 | 0.0023 | 0.0029 | 0.0035 | 92% |
| Sb–F | 1.916 | 1 | 0.0018 | 0.0019 | 0.0020 | 0.0022 | 0.0028 | 0.0034 | 94% |
| Sb–F | 1.917 | 1 | 0.0019 | 0.0019 | 0.0021 | 0.0024 | 0.0030 | 0.0036 | 93% |
| Sb–F | 1.937 | 1 | 0.0020 | 0.0021 | 0.0023 | 0.0027 | 0.0035 | 0.0044 | 97% |
| Sb–F | 1.938 | 1 | 0.0019 | 0.0020 | 0.0021 | 0.0024 | 0.0031 | 0.0038 | 95% |
| Sb–F | 1.940 | 1 | 0.0019 | 0.0020 | 0.0021 | 0.0024 | 0.0031 | 0.0038 | 94% |
| Bi–F | 2.153 | 1 | 0.0026 | 0.0030 | 0.0039 | 0.0051 | 0.0070 | 0.0091 | 79% |
| Bi–F | 2.185 | 1 | 0.0028 | 0.0032 | 0.0041 | 0.0054 | 0.0075 | 0.0097 | 79% |
| Bi–F | 2.186 | 1 | 0.0027 | 0.0031 | 0.0040 | 0.0052 | 0.0072 | 0.0093 | 80% |
| Bi–F | 2.204 | 1 | 0.0028 | 0.0034 | 0.0046 | 0.0062 | 0.0087 | 0.0113 | 75% |
| Bi–F | 2.215 | 1 | 0.0029 | 0.0034 | 0.0047 | 0.0062 | 0.0087 | 0.0113 | 73% |
| Bi–F | 2.225 | 1 | 0.0027 | 0.0032 | 0.0043 | 0.0057 | 0.0080 | 0.0104 | 74% |
| Bi–F | 2.274 | 1 | 0.0033 | 0.0042 | 0.0061 | 0.0084 | 0.0120 | 0.0157 | 76% |
| Bi–F | 2.321 | 1 | 0.0038 | 0.0045 | 0.0065 | 0.0089 | 0.0127 | 0.0166 | 73% |
| Bi–F | 2.336 | 1 | 0.0036 | 0.0044 | 0.0063 | 0.0086 | 0.0122 | 0.0160 | 76% |
| Bi–F | 2.342 | 1 | 0.0035 | 0.0044 | 0.0064 | 0.0088 | 0.0126 | 0.0166 | 83% |
| Bi–F | 2.369 | 1 | 0.0033 | 0.0043 | 0.0066 | 0.0090 | 0.0130 | 0.0170 | 83% |
| Bi–F | 2.370 | 1 | 0.0038 | 0.0047 | 0.0070 | 0.0096 | 0.0138 | 0.0181 | 77% |
| Bi–F | 2.380 | 1 | 0.0046 | 0.0063 | 0.0099 | 0.0140 | 0.0205 | 0.0270 | 57% |
| Bi–F | 2.407 | 1 | 0.0033 | 0.0042 | 0.0063 | 0.0086 | 0.0124 | 0.0162 | 72% |
| Bi–F | 2.414 | 1 | 0.0043 | 0.0062 | 0.0099 | 0.0141 | 0.0205 | 0.0270 | 59% |
| Bi–F | 2.439 | 1 | 0.0046 | 0.0061 | 0.0096 | 0.0135 | 0.0196 | 0.0258 | 53% |
| Bi–F | 2.502 | 1 | 0.0034 | 0.0051 | 0.0082 | 0.0115 | 0.0167 | 0.0220 | 49% |
| Bi–F | 2.503 | 1 | 0.0045 | 0.0071 | 0.0119 | 0.0170 | 0.0249 | 0.0329 | 59% |
| Bi–F | 2.511 | 1 | 0.0032 | 0.0048 | 0.0076 | 0.0107 | 0.0154 | 0.0203 | 47% |
| Bi–F | 2.525 | 1 | 0.0057 | 0.0095 | 0.0162 | 0.0234 | 0.0345 | 0.0458 | 38% |
| Bi–F | 2.533 | 1 | 0.0039 | 0.0065 | 0.0108 | 0.0155 | 0.0226 | 0.0299 | 47% |
| Bi–F | 2.559 | 1 | 0.0047 | 0.0089 | 0.0155 | 0.0225 | 0.0332 | 0.0440 | 35% |
| Bi–F | 2.567 | 1 | 0.0047 | 0.0085 | 0.0147 | 0.0212 | 0.0312 | 0.0413 | 45% |
| Bi–F | 2.567 | 1 | 0.0044 | 0.0082 | 0.0141 | 0.0204 | 0.0300 | 0.0397 | 47% |
| Bi–F | 2.641 | 1 | 0.0044 | 0.0080 | 0.0139 | 0.0201 | 0.0295 | 0.0391 | 44% |

Where a shell is narrow, a measurement sees its thermal σ² and the static variance of its lengths added together. By kind, and split at any gap of over 0.2 Å, these are:

| Pair | Contacts in the primitive cell | Mean length (Å) | Static variance (Å²) | Thermal σ² at 20 K (Å²) | At 300 K | Range of lengths (Å) | Range of σ² at 300 K |
| --- | --- | --- | --- | --- | --- | --- | --- |
| Ge–F | 12 | 1.798 | 0.0020 | 0.0021 | 0.0029 | 1.685 to 1.874 | 0.0015 to 0.0042 |
| Sb–F | 18 | 1.885 | 0.0015 | 0.0017 | 0.0020 | 1.834 to 1.940 | 0.0015 to 0.0027 |
| Bi–F | 25 | 2.389 | 0.0197 | 0.0038 | 0.0120 | 2.153 to 2.641 | 0.0051 to 0.0234 |

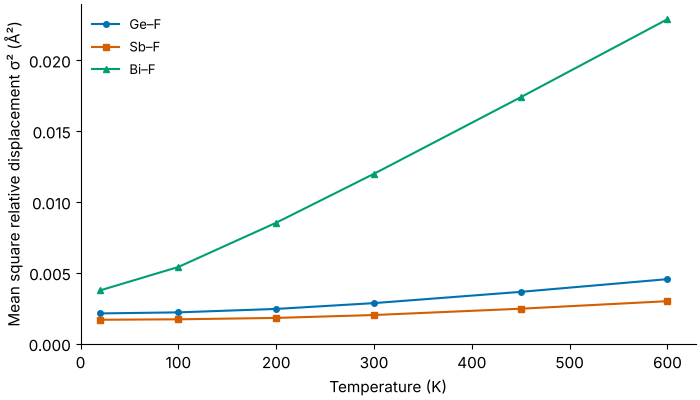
The mean σ² of each kind of near contact in S6. A stiff bond has a small value that rises slowly.

#### Pair distribution

Every pair within 13.5 Å adds a Gaussian of variance σ² at its distance. With ρᵢⱼ(r) the pairs of two elements per Å and per atom, each counted from both of its atoms, ρ the atoms per Å³ and w an element's weight, G(r) = Σ wᵢ·wⱼ·ρᵢⱼ(r)/(⟨w⟩²·r) − 4πr·ρ. Here ρ = 1/14.864. For X-rays w is taken as the atomic number, and for neutrons it is the natural element's scattering length in pymatgen's table. At 300 K, in 1/Å²:

| r (Å) | X-rays | neutrons |
| --- | --- | --- |
| 1.20 | −1.01 | −1.01 |
| 1.30 | −1.10 | −1.10 |
| 1.40 | −1.18 | −1.18 |
| 1.50 | −1.27 | −1.27 |
| 1.60 | −1.32 | −1.31 |
| 1.70 | −0.84 | −0.49 |
| 1.80 | 1.84 | 2.22 |
| 1.90 | 2.50 | 1.62 |
| 2.00 | −0.93 | −1.15 |
| 2.10 | −0.91 | −1.22 |
| 2.20 | 0.24 | −0.49 |
| 2.30 | 0.39 | −0.15 |
| 2.40 | 0.55 | 0.81 |
| 2.50 | 0.45 | 2.08 |
| 2.60 | 0.07 | 2.96 |
| 2.70 | −0.65 | 2.25 |
| 2.80 | −1.39 | 0.71 |
| 2.90 | −1.86 | −0.46 |
| 3.00 | −2.10 | −1.06 |
| 3.10 | −2.22 | −1.36 |
| 3.20 | −2.19 | −1.48 |
| 3.30 | −1.42 | −1.26 |
| 3.40 | −0.20 | −0.84 |
| 3.50 | −0.88 | −0.85 |
| 3.60 | −1.31 | −0.84 |
| 3.70 | −1.04 | −0.68 |
| 3.80 | −0.28 | −0.59 |
| 3.90 | 0.50 | −0.62 |
| 4.00 | 0.80 | −0.44 |
| 4.10 | 1.76 | 0.08 |
| 4.20 | 3.67 | 0.78 |
| 4.30 | 5.00 | 1.15 |
| 4.40 | 2.48 | 0.89 |
| 4.50 | 0.27 | 0.67 |
| 4.60 | −0.31 | 0.65 |
| 4.70 | −0.46 | 0.61 |
| 4.80 | −0.48 | 0.52 |
| 4.90 | −0.41 | 0.46 |
| 5.00 | −0.30 | 0.41 |
| 5.10 | −0.25 | 0.30 |
| 5.20 | −0.17 | 0.16 |
| 5.30 | −0.23 | −0.01 |
| 5.40 | −0.52 | −0.24 |
| 5.50 | −0.55 | −0.44 |
| 5.60 | −0.12 | −0.50 |
| 5.70 | 0.34 | −0.47 |
| 5.80 | 0.48 | −0.37 |
| 5.90 | 0.52 | −0.17 |
| 6.00 | 0.52 | 0.03 |
| 6.10 | 0.30 | 0.14 |
| 6.20 | −0.05 | 0.18 |
| 6.30 | −0.35 | 0.20 |
| 6.40 | −0.49 | 0.20 |
| 6.50 | −0.54 | 0.11 |
| 6.60 | −0.67 | 0.00 |
| 6.70 | −0.67 | −0.09 |
| 6.80 | −0.63 | −0.17 |
| 6.90 | −0.92 | −0.31 |
| 7.00 | −1.18 | −0.40 |
| 7.10 | −1.29 | −0.42 |
| 7.20 | −1.42 | −0.45 |
| 7.30 | −1.45 | −0.47 |
| 7.40 | −1.35 | −0.49 |
| 7.50 | −1.31 | −0.51 |
| 7.60 | −1.22 | −0.48 |
| 7.70 | −0.84 | −0.34 |
| 7.80 | −0.15 | −0.09 |
| 7.90 | 0.72 | 0.20 |
| 8.00 | 1.63 | 0.50 |

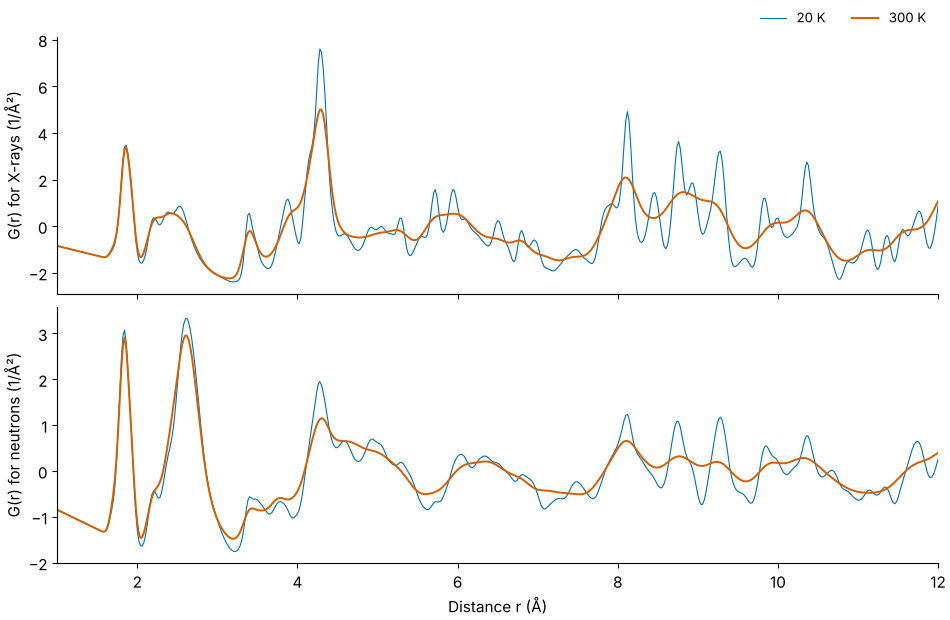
The reduced pair distribution function of S6 at 20 and 300 K, weighted for X-rays and for neutrons. The peaks' widths come from harmonic vibration alone, with no instrument's blur.

#### Kinetic energies and isotopes

An atom's kinetic energy K is half of its share of every mode's energy, and its mean force constant is its mass times its mean square angular frequency. K exceeds the classical 3kT/2 by an amount that, when hot, goes as the force constant over the mass, so among one element's sites the stiffest draws the heavy isotopes most. Modes too soft to count elsewhere are given their classical energy here. For a nominal isotope one unit heavier than the element's mean mass m, whether or not it has one, ln β = (K/kT − 3/2)/(m + 1), to first order in the mass. For the first site below at 300 K that is (50.044/25.852 − 1.5)/(19.00 + 1) = 21.79×10⁻³. Between two phases at equilibrium the difference of their 1000 ln β is the vibrational part of the fractionation, per thousand. In the heaviest elements the nucleus's size matters more.

| Element | Atoms | Nearest neighbour (Å) | K at 20 K (meV) | K at 300 K | K at 600 K | Force constant (N/m) | 1000 ln β at 300 K | At 600 K |
| --- | --- | --- | --- | --- | --- | --- | --- | --- |
| F | 1 | 1.841 | 30.893 | 50.044 | 83.785 | 195 | 21.79 | 6.02 |
| F | 1 | 1.778 | 32.290 | 49.221 | 83.162 | 173 | 20.20 | 5.42 |
| F | 1 | 1.834 | 31.238 | 50.479 | 84.065 | 205 | 22.63 | 6.29 |
| F | 1 | 1.764 | 28.818 | 48.052 | 82.558 | 155 | 17.94 | 4.84 |
| F | 1 | 1.917 | 29.821 | 47.963 | 82.451 | 151 | 17.77 | 4.73 |
| F | 1 | 1.781 | 28.997 | 47.797 | 82.388 | 149 | 17.45 | 4.67 |
| F | 1 | 1.904 | 30.068 | 48.246 | 82.631 | 157 | 18.31 | 4.91 |
| F | 1 | 1.811 | 32.471 | 49.119 | 83.069 | 170 | 20.00 | 5.33 |
| F | 1 | 1.774 | 31.324 | 48.865 | 82.974 | 168 | 19.51 | 5.24 |
| F | 1 | 1.874 | 29.206 | 47.115 | 81.948 | 135 | 16.13 | 4.25 |
| F | 1 | 1.916 | 30.129 | 48.250 | 82.621 | 156 | 18.32 | 4.90 |
| F | 1 | 1.888 | 29.208 | 48.312 | 82.711 | 160 | 18.44 | 4.99 |
| F | 1 | 1.845 | 30.991 | 49.944 | 83.715 | 193 | 21.60 | 5.96 |
| F | 1 | 1.940 | 30.235 | 47.949 | 82.424 | 150 | 17.74 | 4.71 |
| F | 1 | 1.815 | 31.631 | 48.501 | 82.718 | 159 | 18.81 | 4.99 |
| F | 1 | 1.838 | 31.194 | 48.301 | 82.606 | 155 | 18.42 | 4.88 |
| F | 1 | 2.185 | 26.378 | 45.651 | 81.154 | 110 | 13.29 | 3.48 |
| F | 1 | 1.860 | 30.613 | 49.550 | 83.457 | 184 | 20.84 | 5.71 |
| F | 1 | 1.868 | 30.602 | 49.511 | 83.424 | 183 | 20.76 | 5.68 |
| F | 1 | 1.906 | 29.381 | 48.077 | 82.548 | 154 | 17.99 | 4.83 |
| F | 1 | 1.938 | 28.501 | 47.419 | 82.155 | 142 | 16.71 | 4.45 |
| F | 1 | 1.841 | 30.131 | 49.824 | 83.671 | 192 | 21.37 | 5.91 |
| F | 1 | 1.685 | 32.579 | 51.187 | 84.519 | 220 | 24.00 | 6.73 |
| F | 1 | 1.903 | 29.695 | 48.156 | 82.587 | 156 | 18.14 | 4.87 |
| F | 1 | 1.816 | 31.299 | 48.473 | 82.708 | 159 | 18.75 | 4.98 |
| F | 1 | 1.937 | 30.051 | 47.958 | 82.431 | 150 | 17.76 | 4.71 |
| F | 1 | 1.834 | 31.161 | 50.260 | 83.929 | 200 | 22.21 | 6.16 |
| F | 1 | 2.153 | 25.617 | 45.490 | 81.075 | 108 | 12.98 | 3.40 |
| F | 1 | 1.830 | 30.056 | 47.691 | 82.271 | 145 | 17.24 | 4.56 |
| F | 1 | 1.837 | 30.802 | 50.055 | 83.803 | 196 | 21.81 | 6.04 |
| F | 1 | 1.806 | 30.926 | 48.335 | 82.644 | 157 | 18.49 | 4.92 |
| F | 1 | 1.914 | 29.013 | 47.679 | 82.311 | 147 | 17.22 | 4.60 |
| Ge | 1 | 1.685 | 29.249 | 48.322 | 82.737 | 616 | 5.01 | 1.36 |
| Ge | 1 | 1.764 | 29.172 | 48.317 | 82.688 | 608 | 5.01 | 1.35 |
| Sb | 1 | 1.834 | 23.576 | 46.557 | 81.811 | 851 | 2.45 | 0.67 |
| Sb | 1 | 1.841 | 23.456 | 46.604 | 81.844 | 858 | 2.47 | 0.68 |
| Sb | 1 | 1.834 | 23.499 | 46.648 | 81.873 | 864 | 2.48 | 0.68 |
| Bi | 1 | 2.185 | 9.541 | 39.890 | 78.124 | 190 | 0.20 | 0.05 |
| Bi | 1 | 2.153 | 9.832 | 39.961 | 78.161 | 202 | 0.22 | 0.06 |
| Bi | 1 | 2.186 | 10.331 | 40.075 | 78.219 | 221 | 0.24 | 0.06 |

### Limits

As a test, six supercells were drawn from the harmonic phonons' own distribution of displacements, with zero-point motion. This is the rms force that the harmonic constants miss in them, as a share of the whole, at the first of 100, 300 and 600 K where it passes 40%. The test's supercell is smaller than the phonons', and has harmonic constants of its own. A large share need not shift an element's mean frequency much.

| T (K) | All atoms of S6 | F | Ge | Sb | Bi |
| --- | --- | --- | --- | --- | --- |
| 300 | 45% | 49% | 34% | 36% | 48% |

The motion is harmonic, so the peaks are symmetric. These values have no error bar of their own. For these phonons DFT's structure of S6 was relaxed afresh in the learned potential, which changed it by 1.8% in volume and up to 0.35 Å in an atom's place. The phonons are those of the result, which can differ from the search's structure too. With the force constants interpolated between the supercell's own wave vectors, S6 has imaginary modes down to 0.25i THz, which are left out of any sum that meets them. At q = (−1/13, 2/13, −1/13) in the conventional cell's reciprocal axes, interpolation gives 0.25i THz, and a supercell that holds that wave vector gives 0.22 THz. So that mode is an artefact of the interpolation. In S6 45% of the rms force at 300 K isn't harmonic, so its values at that temperature and above are rough. No separate long-range electric term is added to the phonons, so the splitting of longitudinal from transverse optical modes is missing at Γ and rough near it.

## Optical properties of Ge2Bi3Sb3F32 in polymorph S6

It is one ordered structure, in space group P1.

#### Set-up

The cell has 40 atoms, and these vectors in Å, which fix the axes x, y and z and all fractional coordinates: a₁ = (8.1100, 0.0007, 0.0998); a₂ = (2.1834, 8.4079, -0.0009); a₃ = (3.5228, 0.0418, 8.6047). The ground state is that of r²SCAN+rVV10 in VASP, at 600 eV on a 3×3×3 mesh, with 348 valence electrons.

```
       N       E                     dE             d eps       ncg     rms          rms(c)
DAV:   1    -0.468553043075E+03   -0.46855E+03   -0.63312E+00 10977   0.356E+01    0.401E+00
DAV:   2    -0.468501607524E+03    0.51436E-01   -0.12174E+00 11751   0.177E+01    0.142E+00
DAV:   3    -0.468520963341E+03   -0.19356E-01   -0.41282E-01 11760   0.676E+00    0.106E+00
DAV:   4    -0.468531547820E+03   -0.10584E-01   -0.10563E-01 11760   0.242E+00    0.122E+00
DAV:   5    -0.468534061631E+03   -0.25138E-02   -0.14742E-02 11526   0.176E+00    0.818E-01
DAV:   6    -0.468535191272E+03   -0.11296E-02   -0.20957E-02 11310   0.206E+00    0.350E-01
DAV:   7    -0.468535216082E+03   -0.24810E-04   -0.39182E-03 11625   0.792E-01    0.300E-01
DAV:   8    -0.468535277551E+03   -0.61469E-04   -0.13526E-03 11166   0.343E-01    0.206E-01
DAV:   9    -0.468535335004E+03   -0.57453E-04   -0.27353E-04  7503   0.198E-01    0.159E-01
DAV:  10    -0.468535295367E+03    0.39637E-04   -0.21467E-04  7881   0.319E-01    0.653E-02
DAV:  11    -0.468535308056E+03   -0.12689E-04   -0.14011E-04  7647   0.864E-02    0.287E-02
DAV:  12    -0.468535311212E+03   -0.31559E-05   -0.13284E-05  4704   0.583E-02
   1 F= -.46853531E+03 E0= -.46853531E+03  d E =-.259603-113
```

Its density was then held while many empty bands were found on other meshes. ε₂ is the sum of the squared dipoles of all the vertical transitions at each energy, integrated by tetrahedra, and ε₁ follows from it by the Kramers–Kronig relation. This treats electrons and holes as independent, so it has no excitons, no local fields and no transitions that need a phonon. These are the optical run's main settings.

```
ENCUT = 600
NBANDS = 346
ISMEAR = -5
SIGMA = 0.03
METAGGA = R2SCAN
LUSE_VDW = True
BPARAM = 11.95
CPARAM = 0.0093
ICHARG = 11
LOPTICS = True
OMEGAMAX = 120
NEDOS = 12001
CSHIFT = 1e-06
```

#### Convergence

On the 2×2×2 mesh VASP's real part begins with the static tensor:

```
  frequency dependent      REAL DIELECTRIC FUNCTION (independent particle, no local field effects) density-density
     E(ev)        X           Y           Z          XY          YZ          ZX
    0.000000    2.339270    2.371167    2.340603    0.024121   -0.015300   -0.006442
```

On the 3×3×3 mesh VASP's real part begins with the static tensor:

```
  frequency dependent      REAL DIELECTRIC FUNCTION (independent particle, no local field effects) density-density
     E(ev)        X           Y           Z          XY          YZ          ZX
    0.000000    2.352393    2.382526    2.352369    0.024070   -0.015097   -0.006406
```

| Mesh | Distinct points | Bands | Complete to (eV) | Least direct gap (eV) | ε₁(0) along x | Along y | Along z | Mean |
| --- | --- | --- | --- | --- | --- | --- | --- | --- |
| 2×2×2 | 8 | 348 | 29.34 | 5.269 | 2.339 | 2.371 | 2.341 | 2.350 |
| 3×3×3 | 14 | 360 | 30.16 | 5.319 | 2.352 | 2.382 | 2.352 | 2.362 |

A run is complete up to its top band's lowest level, measured from the valence top. VASP rounds the number of bands up to suit its processors, so two meshes can have unlike numbers. The finer mesh is the one used from here on. As a check, the static limit was also summed directly from the dipoles at the mesh's points, as ε = 1 + (8π e²/V) Σ w r²/ΔE, where r² is the squared dipole as a mean over x, y and z, with e² = 14.400 eV Å, V = 583.78 Å³ and w each point's weight with its spins. That gives 2.362, against 2.362 from VASP. Up to 27 eV, where both runs are complete, this sum is 2.272 on the coarser mesh and 2.272 on the finer. The table shows how this sum and the oscillator strengths build up with the transitions' energy.

| Up to (eV) | ε₁(0) so far | Electrons' worth of strength |
| --- | --- | --- |
| 6 | 1.036 | 0.50 |
| 7 | 1.189 | 3.31 |
| 8 | 1.383 | 7.93 |
| 9 | 1.498 | 11.43 |
| 10 | 1.611 | 15.75 |
| 11 | 1.688 | 19.32 |
| 12 | 1.740 | 22.27 |
| 13 | 1.802 | 26.35 |
| 14 | 1.861 | 30.93 |
| 16 | 1.954 | 39.71 |
| 18 | 2.035 | 49.61 |
| 20 | 2.111 | 61.31 |
| 22 | 2.177 | 73.53 |
| 24 | 2.225 | 84.17 |
| 26 | 2.258 | 93.08 |
| 28 | 2.286 | 101.46 |
| 30 | 2.311 | 110.36 |
| all | 2.362 | 148.57 |

A complete set of bands would give about the cell's 348 electrons, so 199 are missing, all in transitions above 30.16 eV. One electron's strength at the energy ΔE adds (4π e² ħ²/mV)/ΔE² = 2.36 eV²/ΔE² to the static permittivity. So the permittivity here is too low, by at most 199 × 2.36/30.16² = 0.52, and by less as far as those transitions lie higher.

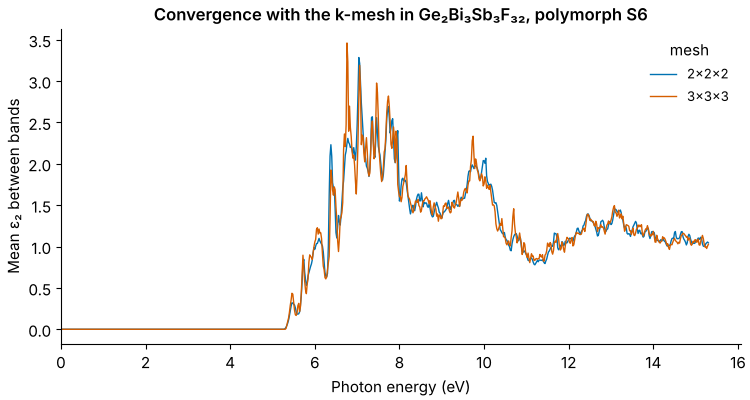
The mean ε₂ of transitions between bands on each k-mesh, as calculated, with no shift and no further smoothing.

#### The gap

The band edges were sought on the finer mesh and in a further run at the held density, at Γ and at the band edges' own points. These are VASP's levels in eV round the gap, where the edges and the least direct gap lie.

```
 k-point     1 :       0.0000    0.0000    0.3333
  band No.  band energies     occupation
    173      -2.1995      2.00000
    174      -2.1019      2.00000
    175       3.2173      0.00000
    176       3.6961      0.00000
 k-point     2 :      -0.3333    0.0000    0.3333
  band No.  band energies     occupation
    173      -2.1973      2.00000
    174      -2.1272      2.00000
    175       3.2048      0.00000
    176       3.5728      0.00000
```

So r²SCAN+rVV10 has the valence top at (0, 0, 0.333) and the conduction bottom at (-0.333, 0, 0.333), and its gap is 3.2048 − (-2.1019) = 5.307 eV. The least direct gap is 5.319 eV, at (0, 0, 0.333).

A semilocal functional tends to make gaps too narrow, so the levels were calculated again in the hybrid HSE06. A gap needs fewer k-points than a spectrum does. It was run at 500 eV on a 2×2×2 mesh, with the band edges' own points added at no weight where the mesh lacks them. r²SCAN was run first with the same settings and no rVV10, to give the starting orbitals and a gap to compare with.

```
 k-point     5 :       0.0000    0.0000    0.5000
  band No.  band energies     occupation
    173      -2.1947      2.00000
    174      -2.0970      2.00000
    175       3.1941      0.00000
    176       3.7582      0.00000
```

Its gap is 3.1941 − (-2.0970) = 5.291 eV, and its least direct gap among these few points 5.291 eV. The hybrid then took these settings and cycles.

```
ENCUT = 500
NBANDS = 192
GGA = PE
LHFCALC = True
HFSCREEN = 0.20787
PRECFOCK = Fast
```

```
       N       E                     dE             d eps       ncg     rms          rms(c)
DAV:   1    -0.240405327845E+03   -0.24041E+03   -0.33428E+00  6732   0.241E+01    0.299E+00
DAV:   2    -0.240494143337E+03   -0.88815E-01   -0.74464E-01  7128   0.538E+00    0.169E+00
DAV:   3    -0.240499665232E+03   -0.55219E-02   -0.59777E-02  7632   0.181E+00    0.119E+00
DAV:   4    -0.240498887895E+03    0.77734E-03   -0.47776E-03  4260   0.662E-01    0.883E-01
DAV:   5    -0.240498240599E+03    0.64730E-03   -0.10333E-03  2748   0.483E-01    0.662E-01
DAV:   6    -0.240497892276E+03    0.34832E-03   -0.68146E-04  2436   0.454E-01    0.497E-01
DAV:   7    -0.240497726548E+03    0.16573E-03   -0.60696E-04  2280   0.459E-01
   1 F= -.24049773E+03 E0= -.24049773E+03  d E =-.132873-115
```

These are its levels at every point that was run.

```
 k-point     1 :       0.0000    0.0000    0.0000
  band No.  band energies     occupation
    173      -3.2109      2.00000
    174      -2.8120      2.00000
    175       3.7501      0.00000
    176       4.0045      0.00000
 k-point     2 :       0.5000    0.0000    0.0000
  band No.  band energies     occupation
    173      -3.3130      2.00000
    174      -2.8704      2.00000
    175       3.5355      0.00000
    176       3.7977      0.00000
 k-point     3 :       0.0000    0.5000    0.0000
  band No.  band energies     occupation
    173      -3.2544      2.00000
    174      -2.8158      2.00000
    175       3.7890      0.00000
    176       3.9792      0.00000
 k-point     4 :       0.5000    0.5000    0.0000
  band No.  band energies     occupation
    173      -3.2596      2.00000
    174      -2.9430      2.00000
    175       3.5074      0.00000
    176       3.8915      0.00000
 k-point     5 :       0.0000    0.0000    0.5000
  band No.  band energies     occupation
    173      -3.2176      2.00000
    174      -2.8228      2.00000
    175       3.4866      0.00000
    176       4.1014      0.00000
 k-point     6 :       0.5000    0.0000    0.5000
  band No.  band energies     occupation
    173      -3.2450      2.00000
    174      -2.8935      2.00000
    175       3.6505      0.00000
    176       3.9113      0.00000
 k-point     7 :       0.0000    0.5000    0.5000
  band No.  band energies     occupation
    173      -3.2719      2.00000
    174      -2.8329      2.00000
    175       3.7544      0.00000
    176       3.8660      0.00000
 k-point     8 :       0.5000    0.5000    0.5000
  band No.  band energies     occupation
    173      -3.2661      2.00000
    174      -2.9907      2.00000
    175       3.5860      0.00000
    176       3.8574      0.00000
 k-point     9 :       0.0000    0.0000    0.3333
  band No.  band energies     occupation
    173      -3.2133      2.00000
    174      -2.8209      2.00000
    175       3.5373      0.00000
    176       4.0448      0.00000
 k-point    10 :      -0.3333    0.0000    0.3333
  band No.  band energies     occupation
    173      -3.2485      2.00000
    174      -2.8692      2.00000
    175       3.5193      0.00000
    176       3.9158      0.00000
```

The valence top lies at Γ and the conduction bottom at (0, 0, 0.5), so the gap is 3.4866 − (-2.8120) = 6.299 eV. Among these points the least direct gap is 6.309 eV, at (0, 0, 0.5). At the same settings the hybrid thus changes the gap by +1.008 eV. Those settings, with no rVV10, a lower cutoff and fewer points, take the gap from r²SCAN+rVV10's 5.307 to 5.291 eV, which no error bar here covers. Against the gap of the spectrum's own bands, HSE06's lies 6.2986 − 5.3067 = 0.9919 eV higher. Moving all their empty levels up by that puts their least direct gap at 5.319 + 0.992 = 6.31 eV.

For an error bar both were run again on a 2×1×1 mesh. First r²SCAN, then HSE06:

```
 k-point     3 :       0.0000    0.0000    0.3333
  band No.  band energies     occupation
    173      -2.1921      2.00000
    174      -2.0997      2.00000
    175       3.2411      0.00000
    176       3.7102      0.00000
 k-point     4 :      -0.3333    0.0000    0.3333
  band No.  band energies     occupation
    173      -2.1898      2.00000
    174      -2.1250      2.00000
    175       3.2275      0.00000
    176       3.5892      0.00000
```

```
 k-point     1 :       0.0000    0.0000    0.0000
  band No.  band energies     occupation
    173      -3.2189      2.00000
    174      -2.8240      2.00000
    175       3.7570      0.00000
    176       4.0104      0.00000
 k-point     4 :      -0.3333    0.0000    0.3333
  band No.  band energies     occupation
    173      -3.2567      2.00000
    174      -2.8821      2.00000
    175       3.5207      0.00000
    176       3.9180      0.00000
```

Here the gaps are 3.2275 − (-2.0997) = 5.327 eV and 3.5207 − (-2.8240) = 6.345 eV, so the hybrid's change is +1.017 eV. HSE06's gaps on the two meshes differ by |6.2986 − 6.3447| = 0.0461 eV.

Heavy atoms' orbitals make up part of the band edges, so r²SCAN was also run with spinors and spin–orbit coupling, self-consistently on a 2×2×2 mesh with the band edges' own points added. These are the edges without the coupling, and then with it, where each level holds one electron.

```
 k-point     5 :       0.0000    0.0000    0.5000
  band No.  band energies     occupation
    173      -2.1947      2.00000
    174      -2.0969      2.00000
    175       3.1941      0.00000
    176       3.7582      0.00000
```

```
 k-point     5 :       0.0000    0.0000    0.5000
  band No.  band energies     occupation
    345      -2.2165      1.00000
    346      -2.2165      1.00000
    347      -2.1076      1.00000
    348      -2.1076      1.00000
    349       2.8097      0.00000
    350       2.8097      0.00000
    351       3.0499      0.00000
    352       3.0499      0.00000
 k-point    10 :      -0.3333    0.0000    0.3333
  band No.  band energies     occupation
    345      -2.2197      1.00000
    346      -2.2082      1.00000
    347      -2.1413      1.00000
    348      -2.1334      1.00000
    349       2.7397      0.00000
    350       2.8541      0.00000
    351       2.9557      0.00000
    352       3.1229      0.00000
```

The gap goes from 3.1941 − (-2.0969) = 5.291 eV to 2.7397 − (-2.1076) = 4.847 eV, a change of -0.444 eV. Added to HSE06's gap, that gives 5.85 eV. The spectrum below leaves the coupling out.

#### Which transitions are allowed

A transition's oscillator strength along an axis is f = ΔE |r|² / (ħ²/2m), with r the dipole between its two states, read from VASP's file WAVEDER. It is added up over degenerate levels, for one spin. ħ²/2m is 3.810 eV Å². Here and below, physical constants are CODATA's. V1 is the highest filled band and C1 the lowest empty one. Here a transition counts as allowed if f reaches 0.05 along some axis, as forbidden if it stays under 0.001, and as weak in between. These are the lowest at the points of the further run, among those from at most the 11 highest filled bands to at most the 7 lowest empty ones, with r²SCAN+rVV10's own energies.

At (0, 0, 0.333):

| ΔE (eV) | From | To | r² along x, y, z (Å²) | f along x | f along y | f along z | Kind |
| --- | --- | --- | --- | --- | --- | --- | --- |
| 5.319 | V1 (F p 73% and Bi s 22%) | C1 (F p 38%, Sb s 32% and Bi p 16%) | 0.0092, 0.0199, 0.0340 | 0.0129 | 0.0278 | 0.0474 | weak |
| 5.417 | V2 (F p 96%) | C1 (F p 38%, Sb s 32% and Bi p 16%) | 0.0132, 0.0059, 0.0021 | 0.0187 | 0.0083 | 0.0030 | weak |
| 5.603 | V3 (F p 88%) | C1 (F p 38%, Sb s 32% and Bi p 16%) | 0.0001, 0.0543, 0.0058 | 0.0002 | 0.0799 | 0.0085 | allowed |
| 5.728 | V4 (F p 80% and Bi s 16%) | C1 (F p 38%, Sb s 32% and Bi p 16%) | 0.0070, 0.0060, 0.0341 | 0.0105 | 0.0091 | 0.0513 | allowed |
| 5.778 | V5 (F p 91%) | C1 (F p 38%, Sb s 32% and Bi p 16%) | 0.0077, 0.0031, 0.0093 | 0.0117 | 0.0046 | 0.0141 | weak |
| 5.798 | V1 (F p 73% and Bi s 22%) | C2 (F p 42%, Sb s 32% and Bi p 16%) | 0.0013, 0.0289, 0.0302 | 0.0019 | 0.0440 | 0.0460 | weak |
| 5.896 | V2 (F p 96%) | C2 (F p 42%, Sb s 32% and Bi p 16%) | 0.0022, 0.0167, 0.0071 | 0.0035 | 0.0258 | 0.0110 | weak |
| 5.957 | V6 (F p 94%) | C1 (F p 38%, Sb s 32% and Bi p 16%) | 0.0064, 0.0099, 0.0984 | 0.0100 | 0.0155 | 0.1538 | allowed |
| 6.003 | V7 (F p 97%) | C1 (F p 38%, Sb s 32% and Bi p 16%) | 0.0039, 0.0066, 0.0320 | 0.0061 | 0.0104 | 0.0505 | allowed |
| 6.033 | V8 (F p 98%) | C1 (F p 38%, Sb s 32% and Bi p 16%) | 0.0011, 0.0013, 0.0147 | 0.0018 | 0.0021 | 0.0233 | weak |
| 6.063 | V1 (F p 73% and Bi s 22%) | C3 (F p 40%, Sb s 28% and Bi p 23%) | 0.0338, 0.1298, 0.0014 | 0.0538 | 0.2066 | 0.0022 | allowed |
| 6.067 | V9 (F p 97%) | C1 (F p 38%, Sb s 32% and Bi p 16%) | 0.0018, 0.0066, 0.0329 | 0.0028 | 0.0104 | 0.0524 | allowed |

At (-0.333, 0, 0.333):

| ΔE (eV) | From | To | r² along x, y, z (Å²) | f along x | f along y | f along z | Kind |
| --- | --- | --- | --- | --- | --- | --- | --- |
| 5.332 | V1 (F p 76% and Bi s 19%) | C1 (F p 37%, Sb s 30% and Bi p 21%) | 0.0384, 0.0108, 0.0040 | 0.0537 | 0.0152 | 0.0055 | allowed |
| 5.402 | V2 (F p 96%) | C1 (F p 37%, Sb s 30% and Bi p 21%) | 0.0165, 0.0048, 0.0049 | 0.0234 | 0.0068 | 0.0069 | weak |
| 5.596 | V3 (F p 87%) | C1 (F p 37%, Sb s 30% and Bi p 21%) | 0.0121, 0.0392, 0.0251 | 0.0178 | 0.0575 | 0.0369 | allowed |
| 5.700 | V1 (F p 76% and Bi s 19%) | C2 (F p 42%, Sb s 32% and Bi p 15%) | 0.0223, 0.0418, 0.0041 | 0.0334 | 0.0625 | 0.0062 | allowed |
| 5.722 | V4 (F p 85% and Bi s 12%) | C1 (F p 37%, Sb s 30% and Bi p 21%) | 0.0110, 0.0063, 0.0497 | 0.0165 | 0.0095 | 0.0746 | allowed |
| 5.770 | V2 (F p 96%) | C2 (F p 42%, Sb s 32% and Bi p 15%) | 0.0088, 0.0020, 0.0011 | 0.0134 | 0.0030 | 0.0017 | weak |
| 5.773 | V5 (F p 89%) | C1 (F p 37%, Sb s 30% and Bi p 21%) | 0.0150, 0.0039, 0.0459 | 0.0228 | 0.0060 | 0.0695 | allowed |
| 5.946 | V6 (F p 93%) | C1 (F p 37%, Sb s 30% and Bi p 21%) | 0.0238, 0.0144, 0.0426 | 0.0372 | 0.0224 | 0.0665 | allowed |
| 5.964 | V3 (F p 87%) | C2 (F p 42%, Sb s 32% and Bi p 15%) | 0.0149, 0.0390, 0.0063 | 0.0234 | 0.0610 | 0.0099 | allowed |
| 5.992 | V7 (F p 95%) | C1 (F p 37%, Sb s 30% and Bi p 21%) | 0.0054, 0.0115, 0.0419 | 0.0085 | 0.0180 | 0.0659 | allowed |
| 6.017 | V1 (F p 76% and Bi s 19%) | C3 (F p 41%, Sb s 30% and Bi p 19%) | 0.0092, 0.1548, 0.0492 | 0.0145 | 0.2445 | 0.0778 | allowed |
| 6.035 | V8 (F p 98%) | C1 (F p 37%, Sb s 30% and Bi p 21%) | 0.0022, 0.0014, 0.0111 | 0.0034 | 0.0022 | 0.0175 | weak |

At Γ:

| ΔE (eV) | From | To | r² along x, y, z (Å²) | f along x | f along y | f along z | Kind |
| --- | --- | --- | --- | --- | --- | --- | --- |
| 5.518 | V1 (F p 71% and Bi s 23%) | C1 (F p 42%, Sb s 34% and Bi p 12%) | 0.0008, 0.0193, 0.0686 | 0.0011 | 0.0280 | 0.0993 | allowed |
| 5.610 | V2 (F p 97%) | C1 (F p 42%, Sb s 34% and Bi p 12%) | 0.0002, 0.0000, 0.0035 | 0.0003 | 0.0000 | 0.0052 | weak |
| 5.775 | V1 (F p 71% and Bi s 23%) | C2 (F p 40%, Sb s 31% and Bi p 19%) | 0.0036, 0.0699, 0.0776 | 0.0054 | 0.1059 | 0.1176 | allowed |
| 5.794 | V3 (F p 91%) | C1 (F p 42%, Sb s 34% and Bi p 12%) | 0.0005, 0.0001, 0.0126 | 0.0008 | 0.0001 | 0.0192 | weak |
| 5.866 | V2 (F p 97%) | C2 (F p 40%, Sb s 31% and Bi p 19%) | 0.0001, 0.0075, 0.0047 | 0.0002 | 0.0116 | 0.0073 | weak |
| 5.883 | V1 (F p 71% and Bi s 23%) | C3 (F p 40%, Sb s 30% and Bi p 19%) | 0.0174, 0.0481, 0.0460 | 0.0269 | 0.0742 | 0.0711 | allowed |
| 5.901 | V4 (F p 75% and Bi s 21%) | C1 (F p 42%, Sb s 34% and Bi p 12%) | 0.0409, 0.0704, 0.0324 | 0.0633 | 0.1090 | 0.0502 | allowed |
| 5.974 | V2 (F p 97%) | C3 (F p 40%, Sb s 30% and Bi p 19%) | 0.0205, 0.0089, 0.0129 | 0.0321 | 0.0139 | 0.0202 | weak |
| 5.976 | V5 (F p 94%) | C1 (F p 42%, Sb s 34% and Bi p 12%) | 0.0030, 0.0089, 0.0168 | 0.0046 | 0.0140 | 0.0264 | weak |
| 6.051 | V3 (F p 91%) | C2 (F p 40%, Sb s 31% and Bi p 19%) | 0.0101, 0.0456, 0.0070 | 0.0161 | 0.0725 | 0.0112 | allowed |
| 6.158 | V4 (F p 75% and Bi s 21%) | C2 (F p 40%, Sb s 31% and Bi p 19%) | 0.0027, 0.0156, 0.0176 | 0.0043 | 0.0252 | 0.0285 | weak |
| 6.159 | V3 (F p 91%) | C3 (F p 40%, Sb s 30% and Bi p 19%) | 0.0014, 0.0043, 0.0150 | 0.0023 | 0.0070 | 0.0243 | weak |

The lowest transition, at (0, 0, 0.333), goes from F p 73% and Bi s 22% to F p 38%, Sb s 32% and Bi p 16%. It is weak, with f = 0.047 along z. The lowest allowed one at the points listed lies 0.013 eV higher, at (-0.333, 0, 0.333).

#### The spectrum

These are rows of VASP's imaginary part, every 0.1 eV and then every 0.5, on the 3×3×3 mesh, from just under the gap, before any shift.

```
  frequency dependent IMAGINARY DIELECTRIC FUNCTION (independent particle, no local field effects) density-density
     E(ev)      X         Y         Z        XY        YZ        ZX
    5.100000    0.000000    0.000000    0.000000    0.000000    0.000000    0.000000
    5.200000    0.000000    0.000000    0.000000    0.000000    0.000000    0.000000
    5.300000    0.000000    0.000000    0.000000    0.000000    0.000000    0.000000
    5.400000    0.221398    0.191878    0.138932    0.072038   -0.012079    0.020759
    5.500000    0.404537    0.226347    0.291085    0.100050   -0.001527   -0.038435
    5.600000    0.199273    0.374965    0.271424   -0.007986   -0.070606    0.130650
    5.700000    0.283487    0.667860    1.005334   -0.016640    0.126213    0.224623
    5.800000    0.250929    0.352261    0.608397   -0.069026    0.056466    0.028938
    5.900000    0.523712    1.082315    1.053876   -0.037305    0.033183    0.061719
    6.000000    0.611102    1.362275    1.218408    0.011582   -0.158883   -0.052433
    6.100000    0.977101    1.317151    1.468379   -0.473349   -0.078588   -0.161212
    6.200000    0.686061    0.796630    0.792037   -0.242432    0.126466   -0.214272
    6.300000    0.757492    0.797014    0.557640   -0.078567    0.016162   -0.191097
    6.400000    2.663745    1.668171    1.196882    0.055059    0.082472   -0.396180
    6.500000    1.998823    1.310340    1.141996    0.350718    0.192652   -0.033257
    6.600000    1.525574    1.536844    1.126346   -0.027498   -0.035799    0.051023
    6.700000    2.865262    2.200062    1.606423    0.556274    0.397314    0.801954
    6.800000    2.965879    2.193347    1.630546    0.340484    0.379585    0.503892
    6.900000    2.230877    2.077296    1.770331    0.365673    0.366629    0.318987
    7.000000    1.762266    1.856755    2.090681    0.264965    0.248585    0.474013
    7.100000    2.178297    2.074421    2.310726    0.121426    0.347084    0.314213
    7.200000    2.102973    2.167693    2.258173    0.013931    0.071085    0.378477
    7.300000    1.710136    1.713362    2.124048    0.140736   -0.164562   -0.045893
    7.400000    1.858016    2.018615    2.384040   -0.001008    0.016245   -0.350350
    7.500000    2.278328    2.817600    2.725356    0.125984   -0.106939   -0.486106
    7.600000    1.776368    1.942776    1.720635    0.200028   -0.204681   -0.062004
    7.700000    2.416162    2.789678    2.658259    0.657680   -0.656981   -0.530907
    7.800000    2.192382    2.442739    2.031015    0.186937   -0.282631   -0.141410
    7.900000    2.055239    2.154084    1.585797    0.417580   -0.265722   -0.227881
    8.000000    1.465267    1.770672    1.456351    0.057080   -0.349436   -0.152352
    8.100000    1.593032    1.985679    1.758642   -0.117844   -0.268178   -0.273920
    8.200000    1.429511    1.728705    1.672001   -0.062797   -0.207141   -0.243714
    8.300000    1.304248    1.494431    1.418013   -0.061154   -0.198639   -0.088758
    8.400000    1.344662    1.616311    1.564042    0.138014   -0.124380   -0.102811
    8.500000    1.305025    1.560232    1.308566    0.090621   -0.075506   -0.069052
    8.600000    1.405630    1.738673    1.503262    0.208952   -0.111798   -0.165940
    8.700000    1.443340    1.756000    1.358553    0.110619   -0.149655   -0.008411
    8.800000    1.310480    1.425740    1.734221   -0.102934   -0.094054   -0.036207
    8.900000    1.244130    1.501351    1.529009    0.055280   -0.191066   -0.074190
    9.000000    1.136490    1.384745    1.520114    0.001299   -0.191927   -0.073552
    9.100000    1.305674    1.742619    1.635395    0.068225   -0.195984   -0.021362
    9.200000    1.304284    1.504482    1.440551    0.019869   -0.093248   -0.056021
    9.300000    1.293776    1.544010    1.509184    0.022602   -0.098017   -0.098870
    9.400000    1.359880    1.576558    1.744437   -0.155075    0.011072   -0.142284
    9.500000    1.318327    1.655773    1.837610   -0.128759   -0.220405   -0.217697
    9.600000    1.456586    1.742925    1.740761   -0.267806   -0.183939    0.013445
    9.700000    2.152352    2.107331    1.899977   -0.169022   -0.028909   -0.156151
    9.800000    2.126656    2.066877    2.027563   -0.020157   -0.046064   -0.450547
    9.900000    2.006384    1.641448    1.639072    0.017930   -0.102079   -0.262369
   10.000000    2.118247    1.682306    1.461961   -0.262710   -0.129424   -0.056502
   10.100000    1.700931    2.041210    1.360360   -0.230427   -0.145856    0.198499
   10.200000    1.533603    1.601897    1.328390   -0.040489   -0.092439    0.292546
   10.300000    1.180751    1.197366    1.335909    0.023126   -0.097328    0.179267
   10.400000    1.231253    1.040915    1.514167    0.145485    0.031399    0.088838
   10.500000    1.036155    1.028311    1.215232    0.149392    0.102437    0.052465
   10.600000    1.112973    0.898764    1.026481    0.083828   -0.002458   -0.007517
   10.700000    1.630211    0.989611    1.788723    0.045472    0.014475   -0.102428
   10.800000    1.044033    1.163889    1.118093   -0.162963    0.020100   -0.030826
   10.900000    0.864096    0.820732    0.955526   -0.114837   -0.025527   -0.010893
   11.000000    1.014938    0.795274    0.950768   -0.124105   -0.038960   -0.032307
   11.100000    0.990211    0.830444    0.736483   -0.147516   -0.120085    0.063673
   11.200000    0.989840    0.831495    0.665378   -0.145908   -0.072139    0.051407
   11.300000    1.014251    0.807402    0.695045    0.024826   -0.101884   -0.027281
   11.400000    0.991472    0.870777    0.620990   -0.066558   -0.060536    0.030650
   11.500000    1.080999    1.209575    0.952818    0.047501   -0.140827   -0.039579
   11.600000    1.037097    0.856565    0.909405    0.059354   -0.024095   -0.024821
   11.700000    1.104913    1.069080    1.013017   -0.021453    0.117494   -0.019417
   11.800000    0.880919    0.905411    1.025234    0.007623    0.056994    0.034831
   11.900000    0.870234    0.905548    0.981649   -0.017793    0.047137   -0.023841
   12.000000    1.102935    1.051565    1.107391    0.072224    0.080368   -0.031658
   12.100000    1.029190    0.912204    1.023732    0.044742   -0.010359   -0.052665
   12.200000    1.222690    1.079352    1.148547    0.059794    0.001983   -0.088295
   12.300000    1.089197    1.226191    1.100975    0.016446   -0.046846   -0.037577
   12.400000    1.295734    1.258324    1.198826   -0.104098    0.050848    0.045894
   12.500000    1.348747    1.205478    1.356346   -0.115101   -0.089408   -0.032035
   12.600000    1.145888    1.204404    1.411735    0.031765   -0.134677   -0.062959
   12.700000    1.007686    1.219822    1.460669    0.022961   -0.146100   -0.022779
   12.800000    1.072789    1.342687    1.380693   -0.085286   -0.068112   -0.017298
   12.900000    1.134653    1.271180    1.311113    0.034519    0.068265    0.093695
   13.000000    1.170681    1.357453    1.433554   -0.001598    0.038899    0.064412
   13.100000    1.177275    1.624363    1.375440    0.061829    0.072990    0.013556
   13.200000    1.222028    1.540952    1.319469   -0.032490   -0.030755    0.021539
   13.300000    1.220823    1.421059    1.282389   -0.010822    0.077607    0.060138
   13.400000    1.185137    1.267243    1.252331    0.027671   -0.029058    0.106846
   13.500000    1.106997    1.187853    1.229924    0.098348    0.017082   -0.033711
   13.600000    1.155778    1.265233    1.202752    0.070289   -0.030937   -0.052803
   13.700000    1.205410    1.193292    1.313054    0.053736    0.048402   -0.012226
   13.800000    1.263646    1.087601    1.194784    0.099384    0.059588   -0.063426
   13.900000    1.222514    1.082652    1.190893    0.111913    0.038200   -0.001004
   14.000000    1.156609    1.100600    1.318301    0.162823    0.048435    0.023577
   14.100000    1.036190    1.047825    1.162653    0.097223    0.065374    0.012820
   14.200000    1.007156    1.041807    1.110059    0.017179    0.024696    0.059071
   14.300000    0.980920    1.101948    1.080959    0.052630   -0.050348    0.045318
   14.400000    0.900500    1.174303    0.980041   -0.022111   -0.068596    0.027353
   14.500000    1.041536    1.185982    1.117330    0.011894   -0.066551    0.004591
   14.600000    0.978216    1.072639    1.132326    0.086865    0.011792    0.010648
   14.700000    1.046112    1.246068    1.194214    0.008001    0.017653    0.052097
   14.800000    1.012887    1.175169    1.186049   -0.000204    0.016132    0.030837
   14.900000    0.926169    1.058373    1.034129    0.047484    0.031981    0.028616
   15.000000    0.974337    1.114778    1.141343    0.042658    0.042663    0.068611
   15.100000    0.954970    1.131148    0.950111   -0.070287    0.021316    0.017785
   15.200000    1.005002    1.103307    0.984357   -0.016997    0.017256   -0.019581
   15.300000    0.934037    1.088582    1.045609    0.031913    0.031061   -0.038015
   15.500000    1.081949    1.186068    1.072079   -0.034915    0.098433    0.000359
   16.000000    1.226773    1.193545    1.600947    0.013467    0.147812    0.053753
   16.500000    0.959542    0.961291    1.122312   -0.038463   -0.036916    0.012592
   17.000000    1.029309    1.064891    1.109782   -0.007429   -0.035122   -0.038897
   17.500000    1.169185    1.040000    1.034943   -0.021369   -0.028928   -0.046973
   18.000000    1.093815    1.089611    1.023474   -0.017829    0.006021   -0.011359
   18.500000    1.211893    1.186483    1.209585   -0.064773   -0.014896    0.001786
   19.000000    1.200329    1.273932    1.130004   -0.035275    0.009664    0.004587
   19.500000    1.264238    1.093838    1.127489    0.004724    0.035712    0.034026
   20.000000    1.215367    1.144337    1.099384    0.079769    0.065277    0.092789
   20.500000    1.102388    1.155389    1.081726   -0.050695    0.074457    0.084274
   21.000000    1.053793    1.128245    1.048498    0.003301    0.010605    0.033739
   21.500000    1.061315    1.105345    1.031745    0.002892    0.005948   -0.002007
   22.000000    1.041133    0.976245    1.027592   -0.018039   -0.026913   -0.027374
   22.500000    0.964710    0.972057    0.902226   -0.006301   -0.001755   -0.036854
   23.000000    0.824675    0.820276    0.873060   -0.003921   -0.042760   -0.040449
   23.500000    0.777650    0.755281    0.813948    0.049567    0.020537   -0.036689
   24.000000    0.726179    0.716175    0.741395    0.018918   -0.018673   -0.013451
```

Every transition under 30 eV was moved up by the 0.992 eV that brings the gap to HSE06's, with its dipole kept, and ε₁ was found again. That takes the mean static permittivity from 2.36 to 2.25, with principal values from 2.23 to 2.28.

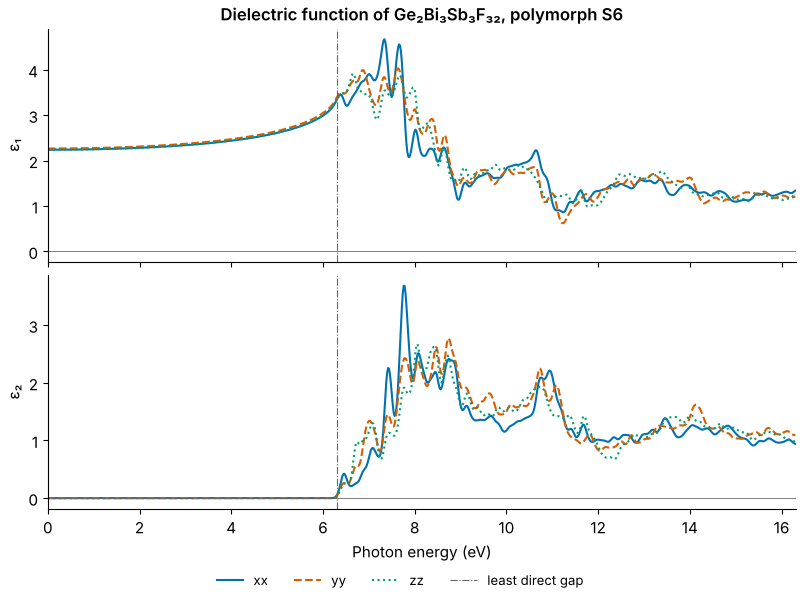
The real (top) and imaginary (bottom) diagonal parts of the dielectric tensor from independent transitions in r²SCAN+rVV10, moved up by 0.99 eV to HSE06's gap, smoothed by 0.05 eV.

The table gives the tensor that results, in the axes above, each value as a mean over 0.02 eV. The complex index is n + ik = √ε, the absorption coefficient is α = 4πk/λ, and the reflectance face on is |(√ε − 1)/(√ε + 1)|². In the table n, k and α are those of the mean of the tensor's diagonal, and R is the mean over its three principal polarisations.

| Energy (eV) | ε₁ xx | ε₁ yy | ε₁ zz | ε₁ xy | ε₁ xz | ε₁ yz | ε₂ xx | ε₂ yy | ε₂ zz | ε₂ xy | ε₂ xz | ε₂ yz | n | k | α (1/µm) | R (%) |
| --- | --- | --- | --- | --- | --- | --- | --- | --- | --- | --- | --- | --- | --- | --- | --- | --- |
| 0.0 | 2.24 | 2.27 | 2.24 | 0.02 | -0.01 | -0.01 | 0.00 | 0.00 | 0.00 | 0.00 | 0.00 | 0.00 | 1.500 | 0.000 | 0.00 | 4.0 |
| 0.5 | 2.24 | 2.27 | 2.24 | 0.02 | -0.01 | -0.01 | 0.00 | 0.00 | 0.00 | 0.00 | 0.00 | 0.00 | 1.501 | 0.000 | 0.00 | 4.0 |
| 1.0 | 2.25 | 2.28 | 2.25 | 0.02 | -0.01 | -0.01 | 0.00 | 0.00 | 0.00 | 0.00 | 0.00 | 0.00 | 1.503 | 0.000 | 0.00 | 4.0 |
| 1.5 | 2.26 | 2.29 | 2.26 | 0.02 | -0.01 | -0.01 | 0.00 | 0.00 | 0.00 | 0.00 | 0.00 | 0.00 | 1.508 | 0.000 | 0.00 | 4.1 |
| 2.0 | 2.28 | 2.31 | 2.28 | 0.02 | -0.01 | -0.01 | 0.00 | 0.00 | 0.00 | 0.00 | 0.00 | 0.00 | 1.514 | 0.000 | 0.00 | 4.2 |
| 2.5 | 2.31 | 2.34 | 2.31 | 0.02 | -0.01 | -0.01 | 0.00 | 0.00 | 0.00 | 0.00 | 0.00 | 0.00 | 1.522 | 0.000 | 0.00 | 4.3 |
| 3.0 | 2.34 | 2.37 | 2.34 | 0.02 | -0.01 | -0.01 | 0.00 | 0.00 | 0.00 | 0.00 | 0.00 | 0.00 | 1.533 | 0.000 | 0.00 | 4.4 |
| 3.5 | 2.38 | 2.42 | 2.38 | 0.03 | -0.01 | -0.01 | 0.00 | 0.00 | 0.00 | 0.00 | 0.00 | 0.00 | 1.548 | 0.000 | 0.00 | 4.6 |
| 4.0 | 2.44 | 2.47 | 2.44 | 0.03 | -0.01 | -0.01 | 0.00 | 0.00 | 0.00 | 0.00 | 0.00 | 0.00 | 1.566 | 0.000 | 0.00 | 4.9 |
| 4.5 | 2.51 | 2.55 | 2.51 | 0.03 | -0.01 | -0.01 | 0.00 | 0.00 | 0.00 | 0.00 | 0.00 | 0.00 | 1.589 | 0.000 | 0.00 | 5.2 |
| 5.0 | 2.61 | 2.65 | 2.61 | 0.03 | -0.01 | -0.01 | 0.00 | 0.00 | 0.00 | 0.00 | 0.00 | 0.00 | 1.620 | 0.000 | 0.00 | 5.6 |
| 5.4 | 2.72 | 2.77 | 2.72 | 0.04 | 0.00 | -0.01 | 0.00 | 0.00 | 0.00 | 0.00 | 0.00 | 0.00 | 1.654 | 0.000 | 0.00 | 6.1 |
| 5.5 | 2.75 | 2.80 | 2.76 | 0.04 | 0.00 | -0.01 | 0.00 | 0.00 | 0.00 | 0.00 | 0.00 | 0.00 | 1.664 | 0.000 | 0.00 | 6.2 |
| 5.6 | 2.79 | 2.84 | 2.79 | 0.04 | 0.00 | -0.01 | 0.00 | 0.00 | 0.00 | 0.00 | 0.00 | 0.00 | 1.676 | 0.000 | 0.00 | 6.4 |
| 5.7 | 2.83 | 2.88 | 2.84 | 0.04 | 0.00 | -0.01 | 0.00 | 0.00 | 0.00 | 0.00 | 0.00 | 0.00 | 1.688 | 0.000 | 0.00 | 6.6 |
| 5.8 | 2.88 | 2.93 | 2.88 | 0.05 | 0.00 | -0.01 | 0.00 | 0.00 | 0.00 | 0.00 | 0.00 | 0.00 | 1.702 | 0.000 | 0.00 | 6.7 |
| 5.9 | 2.93 | 2.98 | 2.94 | 0.05 | 0.00 | -0.01 | 0.00 | 0.00 | 0.00 | 0.00 | 0.00 | 0.00 | 1.718 | 0.000 | 0.00 | 7.0 |
| 6.0 | 2.99 | 3.05 | 3.00 | 0.05 | 0.00 | -0.01 | 0.00 | 0.00 | 0.00 | 0.00 | 0.00 | 0.00 | 1.736 | 0.000 | 0.00 | 7.2 |
| 6.1 | 3.06 | 3.12 | 3.07 | 0.06 | 0.00 | -0.01 | 0.00 | 0.00 | 0.00 | 0.00 | 0.00 | 0.00 | 1.757 | 0.000 | 0.00 | 7.5 |
| 6.2 | 3.16 | 3.22 | 3.17 | 0.06 | 0.01 | -0.01 | 0.00 | 0.00 | 0.00 | 0.00 | 0.00 | 0.00 | 1.785 | 0.000 | 0.00 | 7.9 |
| 6.3 | 3.33 | 3.38 | 3.33 | 0.09 | 0.02 | 0.00 | 0.00 | 0.00 | 0.00 | 0.00 | 0.00 | 0.00 | 1.830 | 0.000 | 0.00 | 8.6 |
| 6.4 | 3.56 | 3.55 | 3.51 | 0.11 | -0.02 | -0.02 | 0.30 | 0.25 | 0.17 | 0.09 | 0.01 | -0.02 | 1.883 | 0.063 | 4.10 | 9.4 |
| 6.5 | 3.07 | 3.41 | 3.41 | -0.08 | 0.10 | 0.03 | 0.38 | 0.21 | 0.27 | 0.09 | -0.03 | 0.01 | 1.817 | 0.079 | 5.23 | 8.5 |
| 6.6 | 3.34 | 3.66 | 3.75 | -0.03 | 0.09 | 0.05 | 0.21 | 0.38 | 0.30 | -0.02 | 0.15 | -0.07 | 1.895 | 0.078 | 5.24 | 9.6 |
| 6.7 | 3.50 | 3.82 | 4.11 | 0.05 | -0.03 | 0.32 | 0.30 | 0.75 | 1.23 | 0.03 | 0.24 | 0.29 | 1.961 | 0.193 | 13.11 | 11.0 |
| 6.8 | 3.70 | 3.84 | 3.60 | -0.05 | -0.15 | -0.16 | 0.28 | 0.41 | 0.74 | -0.09 | 0.03 | 0.06 | 1.931 | 0.123 | 8.51 | 10.3 |
| 6.9 | 3.69 | 4.03 | 3.32 | 0.10 | -0.10 | -0.10 | 0.51 | 1.11 | 1.00 | -0.02 | 0.07 | 0.03 | 1.932 | 0.227 | 15.84 | 10.7 |
| 7.0 | 4.01 | 3.62 | 3.46 | -0.20 | -0.19 | -0.09 | 0.65 | 1.36 | 1.19 | -0.02 | -0.07 | -0.15 | 1.942 | 0.275 | 19.49 | 11.1 |
| 7.1 | 3.70 | 3.31 | 3.18 | 0.16 | -0.13 | 0.12 | 0.92 | 1.23 | 1.43 | -0.42 | -0.18 | -0.08 | 1.871 | 0.319 | 22.92 | 10.5 |
| 7.2 | 3.86 | 3.17 | 2.81 | 0.34 | 0.01 | 0.08 | 0.70 | 0.78 | 0.77 | -0.24 | -0.22 | 0.13 | 1.823 | 0.205 | 14.94 | 9.0 |
| 7.3 | 4.52 | 3.88 | 3.51 | 0.38 | 0.00 | 0.03 | 0.78 | 0.88 | 0.61 | -0.08 | -0.19 | 0.01 | 2.002 | 0.189 | 13.99 | 11.5 |
| 7.4 | 4.11 | 3.52 | 3.42 | 0.54 | 0.33 | 0.05 | 2.56 | 1.59 | 1.17 | 0.09 | -0.37 | 0.08 | 1.971 | 0.450 | 33.75 | 12.7 |
| 7.5 | 2.95 | 3.36 | 3.38 | 0.21 | 0.38 | -0.04 | 1.85 | 1.26 | 1.12 | 0.35 | -0.04 | 0.16 | 1.838 | 0.385 | 29.25 | 10.5 |
| 7.6 | 4.26 | 4.06 | 3.67 | 0.34 | 0.73 | 0.07 | 1.44 | 1.47 | 1.11 | -0.04 | 0.10 | -0.04 | 2.026 | 0.331 | 25.48 | 12.5 |
| 7.7 | 4.52 | 3.75 | 4.01 | 0.50 | 0.57 | 0.42 | 2.94 | 2.21 | 1.74 | 0.54 | 0.87 | 0.45 | 2.096 | 0.548 | 42.79 | 14.9 |
| 7.8 | 2.26 | 3.17 | 3.26 | -0.13 | -0.48 | -0.29 | 3.45 | 2.35 | 1.76 | 0.32 | 0.44 | 0.44 | 1.835 | 0.686 | 54.22 | 14.7 |
| 7.9 | 2.08 | 2.76 | 3.52 | 0.06 | -0.19 | -0.31 | 2.24 | 2.12 | 1.89 | 0.39 | 0.34 | 0.37 | 1.770 | 0.588 | 47.12 | 12.2 |
| 8.0 | 3.00 | 3.51 | 4.04 | 0.23 | 0.00 | -0.20 | 1.87 | 1.95 | 2.29 | 0.33 | 0.53 | 0.29 | 1.947 | 0.523 | 42.39 | 13.1 |
| 8.1 | 2.27 | 2.51 | 2.40 | -0.63 | -0.76 | -0.52 | 2.41 | 2.11 | 2.32 | 0.10 | 0.26 | 0.31 | 1.688 | 0.675 | 55.41 | 13.4 |
| 8.2 | 2.34 | 2.53 | 2.80 | 0.02 | -0.52 | -0.51 | 2.34 | 2.15 | 2.23 | 0.05 | 0.41 | 0.08 | 1.726 | 0.649 | 53.93 | 12.6 |
| 8.3 | 2.48 | 2.98 | 2.98 | 0.14 | -0.87 | -0.48 | 1.88 | 1.83 | 2.24 | 0.19 | -0.08 | -0.12 | 1.768 | 0.560 | 47.15 | 11.6 |
| 8.4 | 2.25 | 3.04 | 2.43 | -0.14 | -0.41 | -0.29 | 1.82 | 2.05 | 2.36 | -0.04 | -0.33 | 0.02 | 1.715 | 0.606 | 51.57 | 11.4 |
| 8.5 | 1.59 | 2.00 | 1.60 | -0.09 | -0.02 | -0.26 | 2.06 | 2.65 | 2.49 | 0.05 | -0.39 | -0.10 | 1.531 | 0.784 | 67.58 | 12.8 |
| 8.6 | 2.37 | 2.46 | 2.35 | 0.38 | -0.35 | -0.57 | 1.86 | 1.97 | 1.84 | 0.26 | -0.10 | -0.23 | 1.649 | 0.573 | 49.93 | 10.2 |
| 8.7 | 2.26 | 2.63 | 2.20 | 0.09 | -0.27 | -0.38 | 2.46 | 2.89 | 2.67 | 0.74 | -0.64 | -0.77 | 1.722 | 0.776 | 68.47 | 13.7 |
| 8.8 | 1.76 | 1.67 | 1.48 | -0.45 | 0.23 | 0.14 | 2.22 | 2.42 | 2.01 | 0.14 | -0.12 | -0.26 | 1.483 | 0.748 | 66.69 | 12.2 |
| 8.9 | 1.30 | 1.60 | 1.71 | -0.42 | 0.05 | -0.11 | 2.24 | 2.39 | 1.88 | 0.38 | -0.15 | -0.22 | 1.447 | 0.750 | 67.62 | 11.9 |
| 9.0 | 1.23 | 1.56 | 1.60 | -0.40 | -0.05 | 0.01 | 1.48 | 1.85 | 1.49 | 0.03 | -0.12 | -0.34 | 1.349 | 0.595 | 54.27 | 8.2 |
| 9.1 | 1.63 | 1.62 | 1.96 | -0.24 | -0.12 | 0.05 | 1.61 | 1.97 | 1.79 | -0.09 | -0.27 | -0.26 | 1.455 | 0.614 | 56.66 | 9.1 |
| 9.2 | 1.37 | 1.49 | 1.51 | -0.15 | 0.08 | 0.08 | 1.41 | 1.75 | 1.66 | -0.06 | -0.26 | -0.20 | 1.345 | 0.596 | 55.62 | 8.2 |
| 9.3 | 1.53 | 1.57 | 1.74 | 0.02 | 0.09 | 0.07 | 1.33 | 1.49 | 1.45 | -0.04 | -0.08 | -0.18 | 1.373 | 0.519 | 48.92 | 7.0 |
| 9.4 | 1.65 | 1.85 | 1.64 | -0.07 | 0.02 | 0.07 | 1.37 | 1.66 | 1.60 | 0.12 | -0.10 | -0.11 | 1.417 | 0.544 | 51.84 | 7.7 |
| 9.5 | 1.66 | 1.81 | 1.78 | -0.02 | -0.04 | -0.02 | 1.32 | 1.60 | 1.35 | 0.10 | -0.11 | -0.09 | 1.415 | 0.503 | 48.47 | 7.0 |
| 9.6 | 1.74 | 1.79 | 1.75 | -0.14 | 0.09 | -0.07 | 1.40 | 1.85 | 1.49 | 0.23 | -0.16 | -0.14 | 1.436 | 0.550 | 53.50 | 8.0 |
| 9.7 | 1.59 | 1.52 | 1.86 | -0.34 | 0.07 | 0.03 | 1.44 | 1.78 | 1.38 | 0.07 | -0.04 | -0.15 | 1.398 | 0.548 | 53.89 | 7.9 |
| 9.8 | 1.68 | 1.57 | 1.96 | -0.18 | 0.02 | -0.03 | 1.32 | 1.45 | 1.73 | -0.09 | -0.06 | -0.09 | 1.419 | 0.528 | 52.47 | 7.4 |
| 9.9 | 1.59 | 1.72 | 1.77 | -0.12 | 0.05 | -0.06 | 1.16 | 1.46 | 1.46 | 0.01 | -0.05 | -0.21 | 1.390 | 0.489 | 49.03 | 6.6 |
| 10.0 | 1.86 | 1.85 | 1.88 | -0.11 | 0.04 | 0.02 | 1.14 | 1.41 | 1.53 | 0.02 | -0.07 | -0.20 | 1.444 | 0.471 | 47.78 | 6.8 |
| 10.1 | 1.85 | 1.71 | 1.74 | -0.16 | 0.03 | 0.10 | 1.26 | 1.67 | 1.56 | 0.07 | 0.01 | -0.20 | 1.429 | 0.525 | 53.70 | 7.6 |
| 10.2 | 1.93 | 1.73 | 1.85 | -0.26 | -0.08 | 0.05 | 1.29 | 1.49 | 1.45 | -0.01 | -0.05 | -0.12 | 1.441 | 0.489 | 50.60 | 7.1 |
| 10.3 | 1.89 | 1.75 | 1.95 | -0.30 | -0.07 | 0.11 | 1.30 | 1.58 | 1.56 | -0.02 | -0.14 | -0.09 | 1.457 | 0.508 | 53.04 | 7.5 |
| 10.4 | 1.93 | 1.68 | 1.70 | -0.21 | -0.04 | 0.01 | 1.35 | 1.56 | 1.72 | -0.18 | -0.15 | -0.01 | 1.434 | 0.539 | 56.77 | 7.7 |
| 10.5 | 2.02 | 1.85 | 1.85 | -0.11 | 0.07 | -0.06 | 1.37 | 1.64 | 1.85 | -0.13 | -0.24 | -0.21 | 1.484 | 0.545 | 58.05 | 8.3 |
| 10.6 | 2.12 | 1.86 | 1.75 | -0.06 | 0.10 | 0.19 | 1.44 | 1.80 | 1.82 | -0.26 | 0.02 | -0.15 | 1.493 | 0.565 | 60.68 | 8.7 |
| 10.7 | 2.19 | 1.94 | 1.54 | 0.07 | -0.15 | 0.00 | 2.17 | 2.31 | 1.94 | -0.17 | -0.19 | -0.08 | 1.540 | 0.695 | 75.39 | 11.2 |
| 10.8 | 1.73 | 1.09 | 1.28 | 0.09 | 0.11 | 0.04 | 2.11 | 2.02 | 1.99 | 0.01 | -0.44 | -0.06 | 1.383 | 0.738 | 80.77 | 11.2 |
| 10.9 | 1.74 | 1.12 | 1.03 | -0.18 | 0.40 | 0.06 | 2.15 | 1.65 | 1.63 | 0.00 | -0.23 | -0.11 | 1.328 | 0.682 | 75.39 | 10.1 |
| 11.0 | 1.10 | 1.39 | 1.15 | -0.01 | 0.41 | 0.08 | 2.19 | 1.74 | 1.45 | -0.24 | -0.04 | -0.12 | 1.300 | 0.689 | 76.86 | 10.0 |
| 11.1 | 0.91 | 0.99 | 1.27 | 0.09 | 0.41 | 0.07 | 1.69 | 2.05 | 1.38 | -0.23 | 0.24 | -0.16 | 1.238 | 0.689 | 77.48 | 10.1 |
| 11.2 | 0.92 | 0.59 | 1.24 | 0.21 | 0.11 | 0.20 | 1.55 | 1.59 | 1.36 | -0.02 | 0.30 | -0.08 | 1.157 | 0.649 | 73.70 | 9.3 |
| 11.3 | 0.90 | 0.70 | 1.27 | 0.12 | -0.04 | 0.18 | 1.15 | 1.15 | 1.31 | 0.02 | 0.18 | -0.09 | 1.117 | 0.539 | 61.78 | 6.7 |
| 11.4 | 1.21 | 0.91 | 1.07 | 0.05 | -0.08 | 0.15 | 1.30 | 1.06 | 1.51 | 0.18 | 0.07 | 0.04 | 1.169 | 0.552 | 63.74 | 6.7 |
| 11.5 | 1.09 | 1.03 | 1.06 | -0.08 | -0.09 | 0.05 | 1.01 | 1.03 | 1.19 | 0.14 | 0.05 | 0.10 | 1.134 | 0.475 | 55.33 | 5.1 |
| 11.6 | 1.35 | 1.08 | 1.35 | -0.11 | -0.09 | 0.04 | 1.12 | 0.90 | 1.02 | 0.07 | 0.00 | 0.00 | 1.200 | 0.423 | 49.77 | 4.4 |
| 11.7 | 1.00 | 1.29 | 1.04 | -0.13 | 0.05 | 0.00 | 1.46 | 1.01 | 1.67 | 0.04 | -0.11 | 0.01 | 1.201 | 0.575 | 68.18 | 7.3 |
| 11.8 | 1.17 | 1.30 | 1.05 | -0.16 | 0.04 | -0.04 | 1.00 | 1.15 | 1.11 | -0.16 | -0.02 | -0.01 | 1.177 | 0.463 | 55.34 | 5.0 |
| 11.9 | 1.34 | 1.08 | 1.04 | -0.02 | 0.01 | 0.05 | 0.91 | 0.87 | 0.98 | -0.13 | 0.00 | -0.02 | 1.145 | 0.401 | 48.33 | 3.9 |
| 12.0 | 1.34 | 1.20 | 0.98 | -0.04 | 0.06 | 0.02 | 0.98 | 0.79 | 0.89 | -0.12 | -0.05 | -0.05 | 1.151 | 0.386 | 46.92 | 3.7 |
| 12.1 | 1.42 | 1.41 | 1.16 | 0.04 | 0.08 | 0.03 | 1.02 | 0.84 | 0.77 | -0.12 | 0.07 | -0.12 | 1.209 | 0.364 | 44.60 | 3.6 |
| 12.2 | 1.39 | 1.38 | 1.35 | 0.08 | -0.02 | 0.07 | 0.98 | 0.85 | 0.69 | -0.14 | 0.05 | -0.08 | 1.221 | 0.344 | 42.52 | 3.4 |
| 12.3 | 1.52 | 1.46 | 1.40 | 0.05 | 0.02 | 0.15 | 1.06 | 0.85 | 0.71 | 0.00 | -0.02 | -0.08 | 1.258 | 0.348 | 43.36 | 3.7 |
| 12.4 | 1.37 | 1.50 | 1.64 | 0.12 | 0.02 | 0.11 | 0.98 | 0.86 | 0.63 | -0.04 | 0.04 | -0.07 | 1.269 | 0.325 | 40.86 | 3.6 |
| 12.5 | 1.53 | 1.48 | 1.70 | 0.05 | -0.07 | 0.12 | 1.08 | 1.09 | 0.93 | 0.04 | -0.06 | -0.10 | 1.314 | 0.393 | 49.74 | 4.7 |
| 12.6 | 1.42 | 1.49 | 1.62 | -0.01 | 0.03 | 0.20 | 1.05 | 0.83 | 0.89 | 0.06 | -0.02 | -0.01 | 1.281 | 0.361 | 46.14 | 4.0 |
| 12.7 | 1.38 | 1.65 | 1.73 | 0.03 | 0.05 | 0.17 | 1.11 | 1.10 | 1.03 | 0.00 | -0.02 | 0.14 | 1.324 | 0.406 | 52.31 | 4.9 |
| 12.8 | 1.47 | 1.41 | 1.67 | 0.01 | -0.04 | 0.06 | 0.91 | 0.91 | 1.07 | 0.00 | 0.04 | 0.06 | 1.288 | 0.374 | 48.53 | 4.2 |
| 12.9 | 1.66 | 1.56 | 1.64 | 0.14 | 0.04 | 0.05 | 0.95 | 0.95 | 1.00 | 0.01 | -0.02 | 0.06 | 1.324 | 0.364 | 47.60 | 4.3 |
| 13.0 | 1.52 | 1.62 | 1.53 | -0.05 | 0.02 | -0.04 | 1.09 | 1.04 | 1.08 | 0.06 | -0.03 | 0.07 | 1.312 | 0.409 | 53.91 | 4.8 |
| 13.1 | 1.53 | 1.61 | 1.66 | 0.01 | -0.02 | -0.05 | 1.05 | 0.95 | 1.04 | 0.05 | -0.05 | -0.02 | 1.321 | 0.383 | 50.89 | 4.5 |
| 13.2 | 1.48 | 1.73 | 1.63 | -0.08 | 0.04 | 0.05 | 1.25 | 1.10 | 1.13 | 0.07 | -0.09 | 0.00 | 1.343 | 0.433 | 57.88 | 5.5 |
| 13.3 | 1.56 | 1.66 | 1.73 | -0.10 | 0.10 | 0.02 | 1.11 | 1.27 | 1.12 | -0.01 | -0.02 | -0.03 | 1.354 | 0.431 | 58.08 | 5.5 |
| 13.4 | 1.66 | 1.58 | 1.83 | -0.04 | 0.04 | -0.03 | 1.37 | 1.25 | 1.23 | -0.10 | 0.03 | 0.04 | 1.380 | 0.464 | 63.04 | 6.1 |
| 13.5 | 1.35 | 1.51 | 1.58 | 0.01 | -0.01 | 0.01 | 1.40 | 1.21 | 1.36 | -0.11 | -0.05 | -0.08 | 1.317 | 0.502 | 68.70 | 6.3 |
| 13.6 | 1.29 | 1.51 | 1.50 | 0.05 | 0.09 | 0.00 | 1.17 | 1.20 | 1.38 | 0.01 | -0.07 | -0.13 | 1.293 | 0.484 | 66.71 | 5.9 |
| 13.7 | 1.29 | 1.58 | 1.48 | -0.03 | 0.09 | 0.19 | 1.01 | 1.22 | 1.44 | -0.01 | -0.03 | -0.11 | 1.293 | 0.473 | 65.72 | 5.8 |
| 13.8 | 1.41 | 1.51 | 1.37 | 0.10 | 0.13 | 0.14 | 1.06 | 1.29 | 1.35 | -0.06 | 0.01 | -0.03 | 1.287 | 0.479 | 66.98 | 5.8 |
| 13.9 | 1.49 | 1.56 | 1.52 | 0.04 | 0.07 | 0.11 | 1.19 | 1.28 | 1.33 | 0.03 | 0.08 | 0.07 | 1.324 | 0.477 | 67.26 | 5.9 |
| 14.0 | 1.48 | 1.69 | 1.41 | 0.06 | 0.01 | 0.07 | 1.21 | 1.39 | 1.41 | 0.03 | 0.06 | 0.04 | 1.333 | 0.501 | 71.08 | 6.4 |
| 14.1 | 1.31 | 1.45 | 1.19 | -0.02 | 0.04 | 0.03 | 1.21 | 1.65 | 1.36 | 0.06 | 0.03 | 0.06 | 1.273 | 0.554 | 79.10 | 7.0 |
| 14.2 | 1.25 | 1.19 | 1.31 | 0.02 | 0.01 | 0.08 | 1.20 | 1.51 | 1.35 | -0.03 | 0.02 | -0.03 | 1.244 | 0.543 | 78.22 | 6.7 |
| 14.3 | 1.30 | 0.96 | 1.17 | 0.13 | 0.04 | 0.05 | 1.18 | 1.33 | 1.20 | 0.01 | 0.06 | 0.10 | 1.190 | 0.521 | 75.44 | 6.2 |
| 14.4 | 1.27 | 1.11 | 1.20 | 0.06 | -0.06 | -0.02 | 1.23 | 1.27 | 1.26 | 0.02 | 0.11 | -0.03 | 1.208 | 0.517 | 75.52 | 6.1 |
| 14.5 | 1.24 | 1.18 | 1.30 | 0.01 | -0.05 | -0.03 | 1.13 | 1.21 | 1.25 | 0.09 | -0.02 | 0.00 | 1.217 | 0.492 | 72.29 | 5.6 |
| 14.6 | 1.34 | 1.20 | 1.35 | 0.05 | -0.02 | 0.05 | 1.16 | 1.25 | 1.23 | 0.07 | -0.07 | -0.03 | 1.239 | 0.490 | 72.44 | 5.7 |
| 14.7 | 1.33 | 1.09 | 1.14 | 0.03 | 0.02 | 0.08 | 1.23 | 1.22 | 1.30 | 0.06 | -0.02 | 0.03 | 1.206 | 0.518 | 77.23 | 6.1 |
| 14.8 | 1.27 | 1.20 | 1.23 | 0.05 | 0.08 | 0.02 | 1.28 | 1.12 | 1.19 | 0.10 | -0.05 | 0.05 | 1.215 | 0.493 | 74.02 | 5.6 |
| 14.9 | 1.12 | 1.08 | 1.19 | 0.03 | 0.06 | 0.03 | 1.23 | 1.05 | 1.17 | 0.11 | 0.00 | 0.04 | 1.172 | 0.491 | 74.22 | 5.5 |
| 15.0 | 1.09 | 1.19 | 1.10 | -0.05 | 0.02 | 0.03 | 1.14 | 1.07 | 1.27 | 0.16 | 0.02 | 0.04 | 1.171 | 0.496 | 75.39 | 5.6 |
| 15.1 | 1.11 | 1.20 | 1.13 | -0.12 | 0.10 | -0.04 | 1.04 | 1.04 | 1.17 | 0.09 | 0.02 | 0.05 | 1.168 | 0.464 | 71.02 | 5.1 |
| 15.2 | 1.15 | 1.32 | 1.20 | -0.06 | 0.03 | -0.03 | 1.03 | 1.06 | 1.17 | 0.03 | 0.06 | 0.01 | 1.196 | 0.455 | 70.07 | 4.9 |
| 15.3 | 1.10 | 1.29 | 1.07 | -0.08 | 0.01 | 0.02 | 0.96 | 1.10 | 1.06 | 0.05 | 0.04 | -0.04 | 1.164 | 0.447 | 69.32 | 4.7 |
| 15.4 | 1.24 | 1.31 | 1.25 | -0.06 | 0.00 | -0.01 | 0.90 | 1.17 | 0.99 | -0.01 | 0.02 | -0.07 | 1.202 | 0.424 | 66.11 | 4.4 |
| 15.5 | 1.28 | 1.19 | 1.26 | 0.00 | 0.02 | 0.09 | 1.02 | 1.14 | 1.10 | 0.01 | 0.01 | -0.04 | 1.205 | 0.452 | 70.98 | 4.9 |
| 15.6 | 1.24 | 1.36 | 1.26 | -0.06 | 0.01 | 0.07 | 0.95 | 1.09 | 1.11 | 0.07 | 0.01 | 0.01 | 1.215 | 0.431 | 68.16 | 4.6 |
| 15.7 | 1.29 | 1.26 | 1.19 | -0.08 | 0.00 | 0.06 | 1.06 | 1.25 | 1.17 | 0.01 | 0.05 | 0.02 | 1.214 | 0.477 | 75.98 | 5.4 |
| 15.8 | 1.21 | 1.17 | 1.16 | -0.05 | 0.02 | 0.05 | 0.99 | 1.16 | 1.16 | 0.01 | 0.03 | 0.01 | 1.183 | 0.466 | 74.60 | 5.0 |
| 15.9 | 1.26 | 1.20 | 1.19 | -0.07 | 0.02 | 0.06 | 0.95 | 1.07 | 1.05 | 0.04 | 0.02 | 0.04 | 1.185 | 0.432 | 69.63 | 4.5 |
| 16.0 | 1.28 | 1.23 | 1.13 | -0.11 | 0.00 | 0.04 | 0.96 | 1.12 | 1.13 | 0.03 | 0.06 | 0.04 | 1.190 | 0.450 | 72.96 | 4.8 |
| 16.1 | 1.33 | 1.23 | 1.22 | -0.07 | -0.03 | 0.04 | 0.97 | 1.14 | 1.00 | -0.07 | 0.01 | 0.04 | 1.203 | 0.431 | 70.27 | 4.5 |
| 16.2 | 1.24 | 1.14 | 1.13 | 0.03 | 0.02 | 0.00 | 1.00 | 1.09 | 0.96 | 0.00 | -0.02 | 0.01 | 1.167 | 0.436 | 71.64 | 4.5 |
| 16.3 | 1.37 | 1.22 | 1.25 | -0.10 | 0.04 | 0.05 | 0.93 | 1.10 | 1.03 | 0.02 | -0.03 | 0.03 | 1.208 | 0.422 | 69.75 | 4.4 |
| 16.5 | 1.24 | 1.08 | 1.22 | 0.02 | 0.09 | -0.06 | 1.06 | 1.15 | 1.07 | -0.03 | 0.01 | 0.10 | 1.181 | 0.463 | 77.48 | 5.1 |
| 17.0 | 1.26 | 1.11 | 1.07 | 0.03 | -0.01 | -0.09 | 1.24 | 1.21 | 1.40 | 0.02 | 0.04 | 0.12 | 1.197 | 0.535 | 92.23 | 6.4 |
| 17.5 | 1.06 | 1.00 | 0.82 | -0.09 | -0.06 | -0.06 | 0.92 | 0.93 | 1.06 | -0.04 | 0.00 | -0.04 | 1.079 | 0.451 | 79.97 | 4.7 |
| 18.0 | 1.29 | 1.16 | 1.09 | -0.02 | 0.03 | 0.07 | 1.04 | 1.09 | 1.11 | 0.00 | -0.02 | -0.02 | 1.179 | 0.457 | 83.35 | 4.9 |
| 18.5 | 1.19 | 1.10 | 1.08 | -0.08 | -0.01 | 0.00 | 1.21 | 1.08 | 1.06 | -0.03 | -0.05 | -0.03 | 1.163 | 0.479 | 89.85 | 5.2 |
| 19.0 | 1.11 | 1.05 | 1.10 | -0.02 | 0.02 | 0.04 | 1.09 | 1.07 | 1.03 | -0.03 | -0.03 | 0.00 | 1.141 | 0.466 | 89.78 | 5.0 |
| 19.5 | 1.02 | 1.08 | 1.16 | 0.12 | 0.01 | 0.03 | 1.16 | 1.16 | 1.18 | -0.06 | 0.01 | -0.01 | 1.157 | 0.504 | 99.54 | 5.7 |
| 20.0 | 1.07 | 0.91 | 0.93 | 0.09 | 0.06 | 0.05 | 1.19 | 1.24 | 1.09 | -0.01 | 0.01 | 0.02 | 1.117 | 0.525 | 106.47 | 6.2 |
| 20.5 | 0.91 | 0.87 | 0.96 | 0.00 | 0.04 | 0.08 | 1.28 | 1.12 | 1.17 | 0.00 | 0.03 | 0.05 | 1.100 | 0.542 | 112.63 | 6.5 |
| 21.0 | 0.77 | 0.84 | 0.92 | 0.02 | 0.01 | 0.07 | 1.20 | 1.14 | 1.13 | 0.08 | 0.09 | 0.07 | 1.065 | 0.543 | 115.49 | 6.6 |
| 21.5 | 0.70 | 0.76 | 0.83 | -0.05 | -0.02 | 0.01 | 1.09 | 1.15 | 1.09 | -0.06 | 0.08 | 0.08 | 1.027 | 0.539 | 117.50 | 6.6 |
| 22.0 | 0.73 | 0.64 | 0.69 | 0.00 | -0.07 | -0.03 | 1.07 | 1.12 | 1.04 | -0.01 | 0.04 | 0.01 | 0.991 | 0.543 | 121.07 | 7.0 |
| 22.5 | 0.62 | 0.54 | 0.67 | 0.01 | -0.06 | -0.05 | 1.06 | 1.07 | 1.02 | 0.00 | -0.01 | 0.01 | 0.956 | 0.549 | 125.28 | 7.4 |
| 23.0 | 0.67 | 0.58 | 0.64 | -0.02 | -0.07 | 0.02 | 1.03 | 0.97 | 1.03 | -0.02 | -0.04 | -0.01 | 0.954 | 0.529 | 123.29 | 6.9 |
| 23.5 | 0.57 | 0.51 | 0.55 | 0.01 | -0.04 | -0.02 | 0.96 | 0.97 | 0.91 | -0.01 | -0.04 | -0.01 | 0.905 | 0.525 | 125.11 | 7.3 |
| 24.0 | 0.52 | 0.52 | 0.54 | 0.02 | 0.01 | 0.03 | 0.84 | 0.85 | 0.90 | 0.00 | -0.04 | -0.03 | 0.877 | 0.492 | 119.74 | 6.8 |
| 24.5 | 0.49 | 0.54 | 0.48 | 0.00 | 0.02 | -0.01 | 0.77 | 0.76 | 0.80 | 0.05 | -0.04 | 0.02 | 0.845 | 0.461 | 114.38 | 6.5 |
| 25.0 | 0.51 | 0.48 | 0.51 | -0.01 | 0.02 | -0.01 | 0.71 | 0.70 | 0.73 | 0.02 | -0.02 | -0.02 | 0.828 | 0.433 | 109.62 | 6.2 |

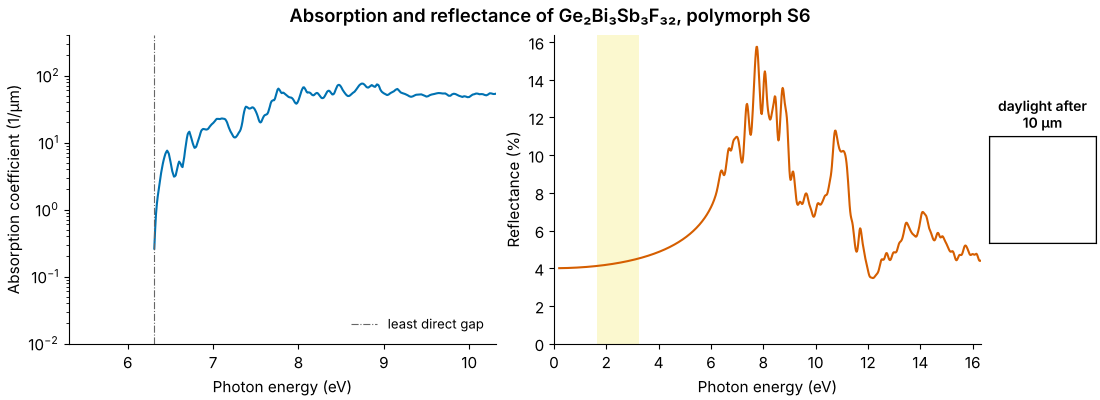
The absorption coefficient of the mean permittivity (left), and the reflectance face on as a mean over polarisations, smoothed by 0.05 eV (middle), moved up by 0.99 eV to HSE06's gap. Yellow marks the visible range. The square is the colour of daylight after 10 µm of the crystal, with no loss to reflection.

Daylight that has passed 10 µm of the crystal has the CIELAB coordinates L* 100, a* 0, b* 0, which is colourless. With no shift it has L* 100, a* 0, b* 0, which is colourless. Daylight and the eye are the CIE's standards, D65 and the observer of 1931.

These are the most prominent peaks of the mean ε₂ between bands below 16 eV, after smoothing by 0.1 eV. The shares are those of the transitions within 0.25 eV of each, by the shells on which they start and end.

| Energy (eV) | ε₂ | Largest shares |
| --- | --- | --- |
| 8.74 | 2.37 | F p → Bi p 40%, F p → F p 26% and F p → Sb s 10% |
| 10.76 | 1.98 | F p → Bi p 34%, F p → F p 28% and F p → Sb s 12% |
| 14.10 | 1.38 | F p → Sb p 32%, F p → F p 30% and F p → Bi p 8% |

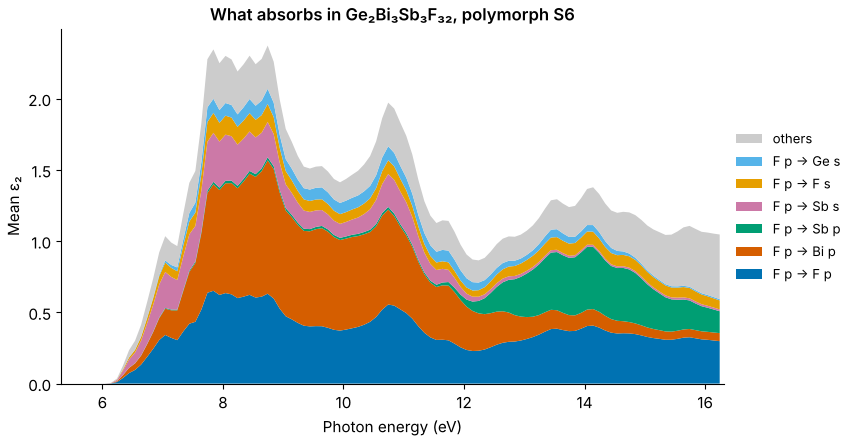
The mean ε₂, moved up by 0.99 eV to HSE06's gap, smoothed by 0.1 eV and split by the shells on which its transitions start and end. The shares are those at the coarser mesh's points, by the states' weights in the atoms' spheres.

#### Energy loss and films

A fast electron loses energy in proportion to −Im(1/ε), which peaks at a plasmon, where ε₁ passes through zero. A peak at which ε₁ stays far from zero comes from transitions between bands, and the main plasmon can lie above the range shown. Local fields, which are left out, move such peaks, and transitions above 30 eV count here only by their static part. The curve is highest near the end of its range, and isn't reliable there, since local fields can damp such a rise strongly and the calculated bands are running out.

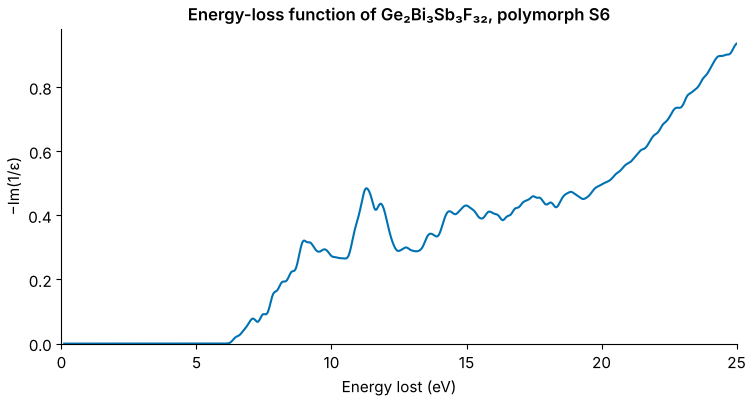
The loss function of the mean permittivity, as fast electrons would see it at small angles, moved up by 0.99 eV to HSE06's gap, smoothed by 0.1 eV.

| Peak (eV) | −Im(1/ε) | ε₁ there | ε₂ there |
| --- | --- | --- | --- |
| 11.30 | 0.48 | 0.96 | 1.20 |

A free-standing film of thickness d passes the share |(1 − r²) e^(iδ) / (1 − r² e^(2iδ))|² of the light, with r = (√ε − 1)/(√ε + 1) and δ = 2π √ε d/λ. The table gives it in %, for the mean permittivity.

| Wavelength (nm) | 50 nm | 200 nm | 1000 nm |
| --- | --- | --- | --- |
| 193 | 71.6 | 27.7 | 0.3 |
| 248 | 83.5 | 81.9 | 98.9 |
| 355 | 83.7 | 90.4 | 89.1 |
| 405 | 85.6 | 83.7 | 84.5 |
| 486 | 88.5 | 91.2 | 90.5 |
| 589 | 91.3 | 99.8 | 96.5 |
| 656 | 92.6 | 99.0 | 86.2 |
| 1064 | 96.8 | 85.5 | 95.5 |
| 1550 | 98.5 | 86.7 | 99.4 |
| 2500 | 99.4 | 92.5 | 94.3 |

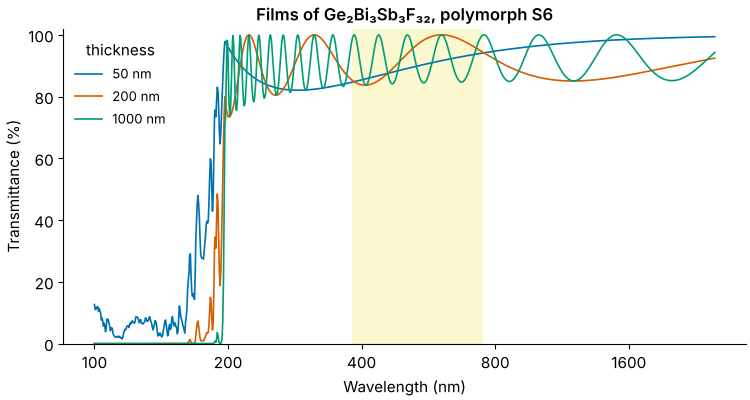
The transmittance of free-standing films of fine grains, with their interference fringes, moved up by 0.99 eV to HSE06's gap. Yellow marks the visible range.

#### Refractive index

Under the gap the principal indices are the roots of the tensor's eigenvalues, and the birefringence is the greatest less the least. The lattice's part, which lowers the index in the infrared, is left out.

| Wavelength (nm) | Least | Middle | Greatest | Mean | Birefringence |
| --- | --- | --- | --- | --- | --- |
| 248 | 1.610 | 1.615 | 1.636 | 1.620 | 0.026 |
| 355 | 1.539 | 1.542 | 1.560 | 1.547 | 0.021 |
| 405 | 1.527 | 1.530 | 1.548 | 1.535 | 0.021 |
| 486 | 1.516 | 1.519 | 1.536 | 1.523 | 0.020 |
| 589 | 1.508 | 1.511 | 1.528 | 1.515 | 0.019 |
| 656 | 1.505 | 1.508 | 1.524 | 1.512 | 0.019 |
| 1064 | 1.498 | 1.500 | 1.516 | 1.505 | 0.019 |
| 1550 | 1.495 | 1.498 | 1.514 | 1.502 | 0.019 |
| 2500 | 1.494 | 1.496 | 1.512 | 1.501 | 0.018 |
| 5000 | 1.493 | 1.496 | 1.512 | 1.500 | 0.018 |

The Abbe number is (n₅₈₉ − 1)/(n₄₈₆ − n₆₅₆) = 0.5155/0.01100 = 47. Infrared phonons and excitons, which are missing, would both lower it.

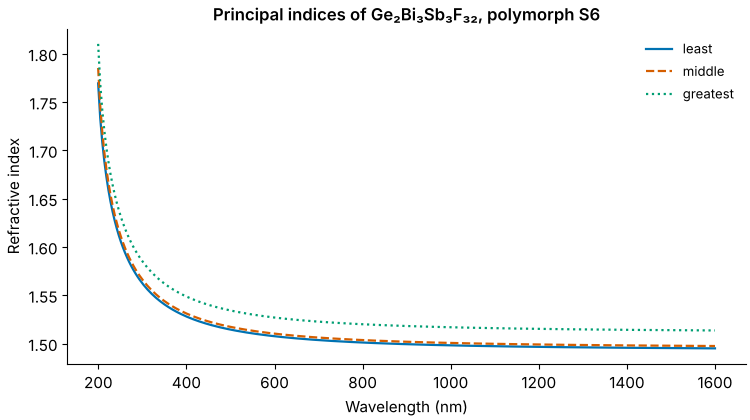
The three principal refractive indices where the crystal doesn't absorb by direct transitions, moved up by 0.99 eV to HSE06's gap. The lattice's part is left out.

Up to 4.73 eV the mean permittivity fits Sellmeier's form n² = 1.5287 + 0.7216 λ²/(λ² − 0.02095), with λ in µm, and misses by 1.9e-04 as a root mean square. From it come the group index, n − λ dn/dλ, and the dispersion of the group velocity, λ³/(2πc²) d²n/dλ². The lattice's part, which turns the dispersion negative in the infrared, is left out.

| Wavelength (nm) | Index | Group index | Dispersion (fs²/mm) |
| --- | --- | --- | --- |
| 355 | 1.547 | 1.659 | 261 |
| 405 | 1.535 | 1.614 | 200 |
| 486 | 1.523 | 1.574 | 146 |
| 589 | 1.515 | 1.548 | 110 |
| 656 | 1.512 | 1.538 | 95 |
| 1064 | 1.505 | 1.514 | 53 |
| 1550 | 1.502 | 1.506 | 35 |
| 2500 | 1.501 | 1.503 | 22 |

#### Excitons

The gap is indirect, so this is the exciton between the two band edges, and not the one that light makes directly. The band structure's run gave the edges' curvatures along x, y and z, as inverse masses in units of the free electron's: 0.147, 0.136, 0.021 for holes and 0.257, 0.373, 0.630 for electrons. Their means are 0.101 and 0.420, so the reduced mass is μ = 1/(0.101 + 0.420) = 1.918. With the electronic permittivity ε = 2.25, the hydrogen model binds an exciton by 13.606 eV × μ/ε² = 5155 meV, at a radius of 0.529 Å × ε/μ = 0.6 Å. That radius is under 8 Å, the least at which the model is trusted here, so the number only says that the exciton is tightly bound.

#### Error bars

Each value was found again from the coarser mesh's spectrum, and with the gap raised by its own error bar. Its error bar is the root of the sum of the two changes' squares. That covers the sampling of the Brillouin zone alone. The last column has each value with r²SCAN+rVV10's own gap, and so shows how much it hangs on the functional. Neither covers excitons, local fields or the lattice's motion.

|  | Finer mesh | Coarser mesh | Gap raised by its error bar | ± | With no shift |
| --- | --- | --- | --- | --- | --- |
| Mean electronic permittivity after the shift | 2.250 | 2.249 | 2.245 | 0.005 | 2.362 |
| Least principal permittivity | 2.229 | 2.228 | 2.225 | 0.005 | 2.339 |
| Greatest principal permittivity | 2.285 | 2.284 | 2.280 | 0.005 | 2.401 |
| Mean index at 589 nm | 1.5155 | 1.5151 | 1.5137 | 0.0019 | 1.5587 |
| Birefringence at 589 nm without local fields | 0.0194 | 0.0197 | 0.0193 | 0.0003 | 0.0217 |
| Abbe number | 46.9 | 47.0 | 47.4 | 0.6 | 35.3 |
| Energy at which absorption first reaches 1 per µm (eV) | 6.335 | 6.340 | 6.381 | 0.046 | 5.349 |
| Absorption 0.5 eV above the least direct gap (1/µm) | 9.40 | 10.24 | 9.58 | 0.86 | 8.14 |
| Absorption 1 eV above the least direct gap (1/µm) | 14.63 | 18.36 | 14.76 | 3.72 | 12.63 |
| Reflectance at 589 nm (%) | 4.20 | 4.19 | 4.18 | 0.02 | 4.77 |

The error bar of HSE06's gaps is the 0.0461 eV between its two meshes, and covers the mesh alone.

#### Limits

The shift rests on HSE06. Another hybrid can give another gap, which the error bars don't cover.

The exciton's radius is too small for the hydrogen model, so its binding is only a rough size.

Local fields differ between the axes, so they can change the birefringence by far more than its error bar here. A self-consistent response to a field includes them, and this spectrum doesn't.



Further known sources of error: the limited number of empty bands.

## Carrier masses of Ge2Bi3Sb3F32 (S6)

The bands are VASP's, in r²SCAN, with a Hubbard U where the polymorph has one.

The values are those of state S6, which stands for the polymorph.

### The bands

The cell, in Å, is the one relaxed in r²SCAN+rVV10, with 40 atoms. Tensors below are in its Cartesian frame, directions in square brackets are the nearest short multiples of its vectors, within 8°, and k-points are fractions of its reciprocal vectors.

```
    8.1100     0.0007     0.0998
    2.1834     8.4079    -0.0009
    3.5228     0.0418     8.6047
```

The density was found in r²SCAN without spin–orbit coupling, in VASP, with plane waves to 500 eV on a 4×3×3 mesh. rVV10, which serves the forces, is left out.

VASP printed these iterations, with the energy, its change and the residuals:

```
       N       E                     dE             d eps       ncg     rms          rms(c)
DAV:   1    -0.480479446765E+03   -0.48048E+03   -0.60120E+00 12666   0.300E+01    0.252E+00
DAV:   2    -0.480538271346E+03   -0.58825E-01   -0.13955E+00 15897   0.127E+01    0.221E+00
DAV:   3    -0.480545420114E+03   -0.71488E-02   -0.17299E-01 15879   0.445E+00    0.172E+00
DAV:   4    -0.480546043025E+03   -0.62291E-03   -0.48700E-02 15222   0.334E+00    0.602E-01
DAV:   5    -0.480546718395E+03   -0.67537E-03   -0.14116E-02 14358   0.184E+00    0.224E-01
DAV:   6    -0.480547372471E+03   -0.65408E-03   -0.72957E-03 13593   0.674E-01    0.220E-01
DAV:   7    -0.480547486054E+03   -0.11358E-03   -0.12827E-03 10209   0.257E-01    0.173E-01
DAV:   8    -0.480547597992E+03   -0.11194E-03   -0.21778E-04  6816   0.256E-01    0.625E-02
DAV:   9    -0.480547538656E+03    0.59336E-04   -0.15072E-04  6402   0.273E-01    0.371E-02
DAV:  10    -0.480547565036E+03   -0.26380E-04   -0.36557E-05  5700   0.116E-01    0.239E-02
DAV:  11    -0.480547576250E+03   -0.11214E-04   -0.25502E-05  5700   0.886E-02    0.140E-02
DAV:  12    -0.480547595380E+03   -0.19130E-04   -0.21178E-05  5592   0.918E-02    0.503E-03
DAV:  13    -0.480547600933E+03   -0.55538E-05   -0.18275E-05  5430   0.727E-02
   1 F= -.48054760E+03 E0= -.48054760E+03  d E =-.956410-117
```

Transport needs the bands' slopes within a few kT of each edge, which a uniform mesh smooths over where a valley is narrow. So the levels were found on a 6×6×6 mesh. No band bends sharply enough near an edge to need a finer spacing there. The mesh has 112 distinct k-points. 25 valence and 4 conduction bands come within 1.2 eV of the edges, and BoltzTraP2 fitted each by a Fourier series that reaches 95 Å in real space. The density, the levels and the fit took 2561 s on 60 CPUs (Intel Xeon).

These are the levels in eV that VASP returned at those k-points, beginning with the nearest to either edge. V1 is the highest valence level and C1 the lowest conduction level.

| k | V3 | V2 | V1 | C1 | C2 | C3 |
| --- | --- | --- | --- | --- | --- | --- |
| (0, 0, 0.5) | −2.3842 | −2.1945 | −2.0970 | 3.1942 | 3.7582 | 3.9686 |
| (0.167, 0, −0.333) | −2.3819 | −2.1939 | −2.1093 | 3.1926 | 3.6782 | 3.9942 |
| (0, 0, 0.333) | −2.3819 | −2.1934 | −2.1004 | 3.2407 | 3.7101 | 3.9750 |
| (0, 0.167, −0.333) | −2.3476 | −2.1929 | −2.1054 | 3.2960 | 3.6449 | 3.9783 |
| (0, 0, 0.167) | −2.3797 | −2.1928 | −2.1055 | 3.3552 | 3.6621 | 3.8985 |
| (0.167, 0, 0.5) | −2.3877 | −2.1909 | −2.1060 | 3.2292 | 3.6787 | 3.9109 |
| (0, 0.167, 0.5) | −2.3590 | −2.1940 | −2.1064 | 3.2286 | 3.7269 | 3.9787 |
| (0, 0, 0) | −2.3800 | −2.1933 | −2.1071 | 3.4303 | 3.6806 | 3.7897 |
| (0, 0.167, −0.167) | −2.3312 | −2.1914 | −2.1097 | 3.4153 | 3.6171 | 3.8475 |
| (0.167, 0, 0.333) | −2.3878 | −2.1879 | −2.1098 | 3.3401 | 3.6266 | 3.8410 |
| (0, 0.167, 0.333) | −2.3570 | −2.1947 | −2.1107 | 3.2504 | 3.7452 | 3.9405 |
| (0.167, 0.167, −0.333) | −2.3566 | −2.1947 | −2.1112 | 3.2250 | 3.5949 | 4.0042 |
| (0.167, 0.167, 0.5) | −2.3682 | −2.1924 | −2.1129 | 3.2370 | 3.6426 | 3.9071 |
| (0, 0.167, 0.167) | −2.3414 | −2.1954 | −2.1134 | 3.3442 | 3.6805 | 3.9097 |
| (0, 0.167, 0) | −2.3272 | −2.1931 | −2.1135 | 3.4400 | 3.6669 | 3.7855 |
| (0.167, 0, −0.167) | −2.3772 | −2.1960 | −2.1146 | 3.2468 | 3.6286 | 4.0317 |
| (0.167, 0, 0.167) | −2.3848 | −2.1895 | −2.1150 | 3.4213 | 3.6390 | 3.7532 |
| (0, 0.333, −0.167) | −2.2869 | −2.1960 | −2.1157 | 3.4732 | 3.6090 | 3.7792 |
| (0, 0.5, 0) | −2.2591 | −2.2042 | −2.1159 | 3.4698 | 3.6556 | 3.7437 |
| (0.167, 0, 0) | −2.3800 | −2.1946 | −2.1163 | 3.3577 | 3.6139 | 3.8846 |
| (0.167, 0.167, −0.167) | −2.3369 | −2.1943 | −2.1167 | 3.2950 | 3.5575 | 3.9730 |
| (0.333, 0, −0.167) | −2.3793 | −2.1973 | −2.1308 | 3.2118 | 3.5513 | 4.0243 |
| (0, 0.333, 0) | −2.2756 | −2.1983 | −2.1181 | 3.4596 | 3.6549 | 3.7625 |
| (0.167, 0.167, 0.333) | −2.3639 | −2.1903 | −2.1192 | 3.3243 | 3.6207 | 3.8485 |
| (0, 0.333, −0.333) | −2.3064 | −2.1945 | −2.1213 | 3.4005 | 3.5826 | 3.9166 |
| (0.5, 0.5, 0) | −2.2695 | −2.2188 | −2.1777 | 3.2164 | 3.5702 | 3.7768 |
| (0.167, −0.167, 0.333) | −2.3451 | −2.1864 | −2.1216 | 3.3906 | 3.6069 | 3.8208 |
| (0.167, 0.167, 0) | −2.3316 | −2.1930 | −2.1219 | 3.3793 | 3.6106 | 3.8071 |
| (0, 0.5, 0.167) | −2.2671 | −2.2024 | −2.1226 | 3.4514 | 3.6760 | 3.7431 |
| (0.167, 0.167, 0.167) | −2.3468 | −2.1913 | −2.1227 | 3.4002 | 3.6369 | 3.7627 |
| (0.333, 0, 0.5) | −2.3943 | −2.1865 | −2.1229 | 3.3068 | 3.5852 | 3.8020 |
| (0.167, −0.167, 0.5) | −2.3550 | −2.1895 | −2.1230 | 3.2788 | 3.6579 | 3.9176 |
| (0.167, −0.167, 0.167) | −2.3323 | −2.1877 | −2.1250 | 3.4463 | 3.6041 | 3.7652 |
| (0.167, 0.333, −0.167) | −2.2993 | −2.1975 | −2.1251 | 3.3641 | 3.5198 | 3.8809 |
| (0, 0.333, 0.167) | −2.2839 | −2.1999 | −2.1252 | 3.3872 | 3.6833 | 3.8336 |
| (0.333, 0, −0.333) | −2.3879 | −2.1913 | −2.1256 | 3.2267 | 3.5891 | 3.9047 |
| (0.167, −0.167, −0.333) | −2.3558 | −2.1957 | −2.1257 | 3.2265 | 3.7044 | 3.9521 |
| (0.167, −0.167, −0.167) | −2.3412 | −2.2010 | −2.1268 | 3.2571 | 3.6601 | 3.9920 |
| (0.333, 0, 0.333) | −2.3935 | −2.1852 | −2.1271 | 3.3736 | 3.6045 | 3.7154 |
| (0.167, −0.167, 0) | −2.3281 | −2.1964 | −2.1275 | 3.3550 | 3.6088 | 3.9029 |
| (0.333, 0.167, −0.333) | −2.3670 | −2.1917 | −2.1298 | 3.2233 | 3.5389 | 3.9058 |
| (0, 0.333, 0.5) | −2.3175 | −2.1945 | −2.1290 | 3.3295 | 3.6517 | 3.9405 |
| (0.167, 0.333, 0) | −2.2844 | −2.1971 | −2.1298 | 3.3876 | 3.6265 | 3.7479 |
| (0.167, 0.333, −0.333) | −2.3194 | −2.1961 | −2.1301 | 3.3101 | 3.5306 | 3.9508 |
| (0.333, 0.167, −0.167) | −2.3466 | −2.1938 | −2.1365 | 3.2251 | 3.5029 | 3.9917 |
| (0, 0.333, 0.333) | −2.3065 | −2.1970 | −2.1302 | 3.3280 | 3.7300 | 3.8506 |
| (0.5, 0, 0.5) | −2.3970 | −2.1854 | −2.1305 | 3.3441 | 3.5984 | 3.7038 |
| (0.167, 0.5, 0) | −2.2614 | −2.2067 | −2.1320 | 3.3861 | 3.6087 | 3.7788 |
| (0.333, 0, 0.167) | −2.3878 | −2.1904 | −2.1320 | 3.3467 | 3.5604 | 3.8148 |
| (0.333, 0, 0) | −2.3798 | −2.1980 | −2.1329 | 3.2678 | 3.5253 | 3.9927 |
| (0.333, 0.167, 0.5) | −2.3755 | −2.1889 | −2.1331 | 3.2867 | 3.5660 | 3.7995 |
| (0.5, 0, 0.333) | −2.3935 | −2.1879 | −2.1337 | 3.3116 | 3.5630 | 3.7840 |
| (0.5, 0.333, 0) | −2.2915 | −2.2059 | −2.1753 | 3.2288 | 3.5255 | 3.8455 |
| (0.167, −0.333, 0.167) | −2.2804 | −2.1963 | −2.1355 | 3.4477 | 3.5901 | 3.7587 |
| (0, 0.5, 0.333) | −2.2859 | −2.1982 | −2.1361 | 3.4356 | 3.6025 | 3.8495 |
| (0.167, −0.333, 0) | −2.2715 | −2.2041 | −2.1362 | 3.3745 | 3.5943 | 3.8501 |
| (0.167, 0.5, −0.167) | −2.2735 | −2.2050 | −2.1380 | 3.3701 | 3.5807 | 3.8132 |
| (0.5, 0, 0.167) | −2.3848 | −2.1951 | −2.1385 | 3.2607 | 3.5098 | 3.9332 |
| (0.5, 0.5, 0.167) | −2.2712 | −2.2251 | −2.1814 | 3.2341 | 3.5374 | 3.8172 |
| (0.167, 0.333, 0.167) | −2.2894 | −2.1952 | −2.1396 | 3.4005 | 3.6079 | 3.7819 |
| (0.5, 0, 0) | −2.3792 | −2.2003 | −2.1401 | 3.2410 | 3.4808 | 4.0328 |
| (0.167, 0.333, 0.5) | −2.3255 | −2.1928 | −2.1406 | 3.3003 | 3.6073 | 3.8679 |
| (0.5, 0.333, −0.167) | −2.3075 | −2.1996 | −2.1690 | 3.2356 | 3.4885 | 3.8798 |
| (0.167, 0.5, 0.167) | −2.2628 | −2.2044 | −2.1411 | 3.4228 | 3.5948 | 3.7676 |
| (0.333, −0.167, 0.333) | −2.3525 | −2.1844 | −2.1416 | 3.3769 | 3.5937 | 3.7132 |
| (0.333, 0.167, 0.333) | −2.3699 | −2.1881 | −2.1418 | 3.3480 | 3.5957 | 3.7285 |
| (0.333, −0.167, −0.167) | −2.3479 | −2.2042 | −2.1469 | 3.2370 | 3.5638 | 3.9545 |
| (0.167, −0.333, −0.167) | −2.2813 | −2.2078 | −2.1426 | 3.3167 | 3.6395 | 3.8708 |
| (0, 0.5, 0.5) | −2.2967 | −2.1960 | −2.1427 | 3.4390 | 3.5532 | 3.9151 |
| (0.5, 0.167, −0.333) | −2.3654 | −2.1881 | −2.1434 | 3.2869 | 3.5476 | 3.7798 |
| (0.333, 0.167, 0) | −2.3380 | −2.1946 | −2.1438 | 3.2785 | 3.5212 | 3.9166 |
| (0.167, −0.333, 0.333) | −2.2962 | −2.1916 | −2.1443 | 3.4463 | 3.5904 | 3.7602 |
| (0.333, −0.167, 0.5) | −2.3592 | −2.1869 | −2.1443 | 3.3437 | 3.5700 | 3.7885 |
| (0.333, −0.167, 0.167) | −2.3421 | −2.1889 | −2.1445 | 3.3345 | 3.5413 | 3.8234 |
| (0.167, 0.333, 0.333) | −2.3104 | −2.1922 | −2.1453 | 3.3548 | 3.6173 | 3.8127 |
| (0.333, 0.167, 0.167) | −2.3526 | −2.1917 | −2.1456 | 3.3322 | 3.6023 | 3.7561 |
| (0.333, −0.167, 0) | −2.3360 | −2.2009 | −2.1468 | 3.2676 | 3.5271 | 3.9511 |
| (0.333, −0.167, −0.333) | −2.3604 | −2.1953 | −2.1470 | 3.2695 | 3.5840 | 3.8727 |
| (0.5, 0.167, 0) | −2.3416 | −2.1994 | −2.1546 | 3.2425 | 3.4838 | 3.9628 |
| (0.5, 0.167, 0.5) | −2.3704 | −2.1878 | −2.1478 | 3.3311 | 3.5981 | 3.6922 |
| (0.5, 0.167, −0.167) | −2.3511 | −2.1923 | −2.1488 | 3.2453 | 3.4934 | 3.9071 |
| (0.167, −0.333, −0.333) | −2.3042 | −2.2005 | −2.1502 | 3.3178 | 3.6331 | 3.8731 |
| (0.167, −0.333, 0.5) | −2.3095 | −2.1919 | −2.1529 | 3.3772 | 3.5830 | 3.8594 |
| (0.333, 0.333, −0.167) | −2.3105 | −2.1967 | −2.1531 | 3.2536 | 3.4829 | 3.9183 |
| (0.167, 0.5, −0.333) | −2.2905 | −2.2003 | −2.1533 | 3.3859 | 3.5271 | 3.8650 |
| (0.5, 0.167, 0.333) | −2.3679 | −2.1924 | −2.1541 | 3.3209 | 3.5744 | 3.7485 |
| (0.5, 0.167, 0.167) | −2.3537 | −2.1991 | −2.1558 | 3.2746 | 3.5270 | 3.8710 |
| (0.333, 0.333, −0.333) | −2.3286 | −2.1946 | −2.1579 | 3.2540 | 3.4951 | 3.9033 |
| (0.167, 0.5, 0.333) | −2.2777 | −2.1981 | −2.1580 | 3.4179 | 3.6297 | 3.7302 |
| (0.5, 0.333, 0.167) | −2.2922 | −2.2152 | −2.1813 | 3.2551 | 3.5776 | 3.7720 |
| (0.333, −0.333, 0.167) | −2.2888 | −2.2014 | −2.1609 | 3.3119 | 3.5317 | 3.8189 |
| (0.333, 0.333, 0) | −2.2931 | −2.1973 | −2.1611 | 3.2701 | 3.5596 | 3.8089 |
| (0.333, −0.333, 0) | −2.2776 | −2.2115 | −2.1631 | 3.2700 | 3.5377 | 3.8635 |
| (0.333, 0.5, 0) | −2.2668 | −2.2129 | −2.1640 | 3.2629 | 3.5775 | 3.7838 |
| (0.167, 0.5, 0.5) | −2.2935 | −2.1949 | −2.1646 | 3.3968 | 3.5659 | 3.8146 |
| (0.333, −0.333, 0.333) | −2.2997 | −2.1984 | −2.1690 | 3.3560 | 3.5748 | 3.7241 |
| (0.333, −0.333, −0.167) | −2.2830 | −2.2188 | −2.1699 | 3.2687 | 3.5671 | 3.8304 |
| (0.333, 0.5, −0.167) | −2.2769 | −2.2117 | −2.1705 | 3.2680 | 3.5386 | 3.8187 |
| (0.333, 0.5, 0.167) | −2.2633 | −2.2170 | −2.1706 | 3.2937 | 3.5566 | 3.8034 |
| (0.333, 0.333, 0.5) | −2.3313 | −2.1914 | −2.1713 | 3.2918 | 3.5403 | 3.8111 |
| (0.333, 0.333, 0.167) | −2.2951 | −2.1963 | −2.1729 | 3.3020 | 3.6115 | 3.7468 |
| (0.5, 0.333, −0.333) | −2.3205 | −2.1992 | −2.1730 | 3.2700 | 3.5147 | 3.8093 |
| (0.5, 0.5, 0.333) | −2.2739 | −2.2436 | −2.1848 | 3.2708 | 3.5286 | 3.8043 |
| (0.333, −0.333, −0.333) | −2.3034 | −2.2130 | −2.1761 | 3.3117 | 3.5617 | 3.7913 |
| (0.333, −0.333, 0.5) | −2.3078 | −2.2035 | −2.1773 | 3.3577 | 3.5722 | 3.7308 |
| (0.333, 0.333, 0.333) | −2.3153 | −2.1919 | −2.1789 | 3.3255 | 3.5629 | 3.7747 |
| (0.5, 0.333, 0.5) | −2.3234 | −2.2068 | −2.1801 | 3.3044 | 3.5641 | 3.7299 |
| (0.333, 0.5, 0.333) | −2.2698 | −2.2246 | −2.1809 | 3.3299 | 3.5548 | 3.7704 |
| (0.333, 0.5, −0.333) | −2.2877 | −2.2150 | −2.1819 | 3.2957 | 3.5200 | 3.8257 |
| (0.5, 0.333, 0.333) | −2.3117 | −2.2154 | −2.1822 | 3.2949 | 3.5841 | 3.7303 |
| (0.333, 0.5, 0.5) | −2.2852 | −2.2233 | −2.1851 | 3.3236 | 3.5585 | 3.7612 |
| (0.5, 0.5, 0.5) | −2.2748 | −2.2559 | −2.1855 | 3.2914 | 3.5422 | 3.7673 |

BoltzTraP2 returned −2.0970 eV for the valence band's top and 3.1920 eV for the conduction band's bottom. Their difference is a gap of 5.289 eV, against 5.306 eV in the run that relaxed the cell, which had rVV10 and other settings. A semilocal gap is too narrow, and a hybrid functional widens it by mixing in exact exchange. In separate runs in our DFT code, the dielectric-dependent hybrid of r²SCAN made this state's gap 3.743 eV wider than r²SCAN did, so for transport the two sides were moved that much further apart. That matters only for carriers that heat excites across it, and leaves the masses as they are.

A series can swing between its points, so 36 further k-points beside the edges were calculated and kept out of the fit:

| k | V1 calculated | V1 fitted | C1 calculated | C1 fitted |
| --- | --- | --- | --- | --- |
| (0.005, −0.012, 0.159) | −2.1057 | −2.1057 | 3.3668 | 3.3667 |
| (−0.026, −0.009, 0.185) | −2.1053 | −2.1053 | 3.3244 | 3.3245 |
| (−0.016, 0.032, 0.12) | −2.1068 | −2.1069 | 3.3715 | 3.3718 |
| (−0.068, 0.059, 0.205) | −2.1083 | −2.1083 | 3.2725 | 3.2724 |
| (0.005, −0.012, 0.326) | −2.1005 | −2.1006 | 3.2492 | 3.2492 |
| (−0.026, −0.009, 0.352) | −2.0999 | −2.0999 | 3.2211 | 3.2207 |
| (−0.016, 0.032, 0.286) | −2.1030 | −2.1029 | 3.2547 | 3.2551 |
| (−0.068, 0.059, 0.371) | −2.1035 | −2.1036 | 3.2017 | 3.2021 |
| (0.005, −0.012, 0.493) | −2.0970 | −2.0971 | 3.1947 | 3.1947 |
| (−0.026, −0.009, −0.481) | −2.0972 | −2.0973 | 3.1971 | 3.1970 |
| (−0.016, 0.032, 0.453) | −2.0981 | −2.0981 | 3.1962 | 3.1965 |
| (−0.068, 0.059, −0.462) | −2.1007 | −2.1009 | 3.2200 | 3.2190 |
| (0.005, 0.155, 0.493) | −2.1052 | −2.1052 | 3.2225 | 3.2229 |
| (−0.026, 0.158, −0.481) | −2.1064 | −2.1064 | 3.2337 | 3.2332 |
| (−0.016, 0.199, 0.453) | −2.1121 | −2.1121 | 3.2396 | 3.2381 |
| (−0.068, 0.226, −0.462) | −2.1179 | −2.1180 | 3.2891 | 3.2891 |
| (0.005, 0.155, −0.341) | −2.1044 | −2.1044 | 3.2831 | 3.2824 |
| (−0.026, 0.158, −0.315) | −2.1062 | −2.1064 | 3.3203 | 3.3217 |
| (−0.016, 0.199, −0.38) | −2.1088 | −2.1087 | 3.2928 | 3.2930 |
| (−0.068, 0.226, −0.295) | −2.1151 | −2.1153 | 3.3954 | 3.4005 |
| (0.171, −0.012, −0.341) | −2.1102 | −2.1101 | 3.1924 | 3.1925 |
| (0.14, −0.009, −0.315) | −2.1080 | −2.1080 | 3.1977 | 3.1977 |
| (0.15, 0.032, −0.38) | −2.1053 | −2.1053 | 3.1931 | 3.1927 |
| (0.099, 0.059, −0.295) | −2.1042 | −2.1042 | 3.2251 | 3.2246 |
| (0.338, −0.012, −0.174) | −2.1314 | −2.1314 | 3.2119 | 3.2119 |
| (0.307, −0.009, −0.148) | −2.1292 | −2.1292 | 3.2155 | 3.2159 |
| (0.317, 0.032, −0.214) | −2.1274 | −2.1272 | 3.2046 | 3.2043 |
| (0.265, 0.059, −0.129) | −2.1253 | −2.1251 | 3.2348 | 3.2355 |
| (0.338, 0.155, −0.341) | −2.1290 | −2.1289 | 3.2251 | 3.2251 |
| (0.307, 0.158, −0.315) | −2.1264 | −2.1263 | 3.2147 | 3.2147 |
| (0.317, 0.199, −0.38) | −2.1319 | −2.1327 | 3.2348 | 3.2352 |
| (0.265, 0.226, −0.295) | −2.1284 | −2.1289 | 3.2313 | 3.2317 |
| (−0.495, 0.488, −0.007) | −2.1777 | −2.1777 | 3.2165 | 3.2165 |
| (0.474, 0.491, 0.019) | −2.1775 | −2.1776 | 3.2180 | 3.2180 |
| (0.484, −0.468, −0.047) | −2.1784 | −2.1788 | 3.2191 | 3.2191 |
| (0.432, −0.441, 0.038) | −2.1745 | −2.1753 | 3.2281 | 3.2279 |

Over all the bands, weighted by how near each level is to its edge, the root mean square miss is 0.6 meV. The series overshoots the calculated edges by 1 meV at most.

### Valleys and band edges

A valley is a minimum of a band's distance from the gap. Minima with a barrier of under 15 meV between them count as one valley, which is placed at a point of symmetry if it holds one, and its depth is that of its lowest point. These lie within 0.3 eV of their edge. Copies are those that symmetry makes, less any that are joined in that way, and more copies or bands hold more carriers at the same energy.

| Carriers | k | Depth (eV) | Copies | Bands |
| --- | --- | --- | --- | --- |
| holes | (0, 0, 0.5) | 0.000 | 1 | 1 |
| holes | (0.5, 0, 0.5) | 0.086 | 1 | 1 |
| holes | (0, 0.5, 0) | 0.162 | 1 | 1 |
| electrons | (0, 0, 0.5) | 0.000 | 1 | 1 |
| electrons | (0.5, 0, 0) | 0.284 | 1 | 1 |

The highest valence band is 0.09 eV wide among the calculated points, and the lowest conduction band 0.28 eV.

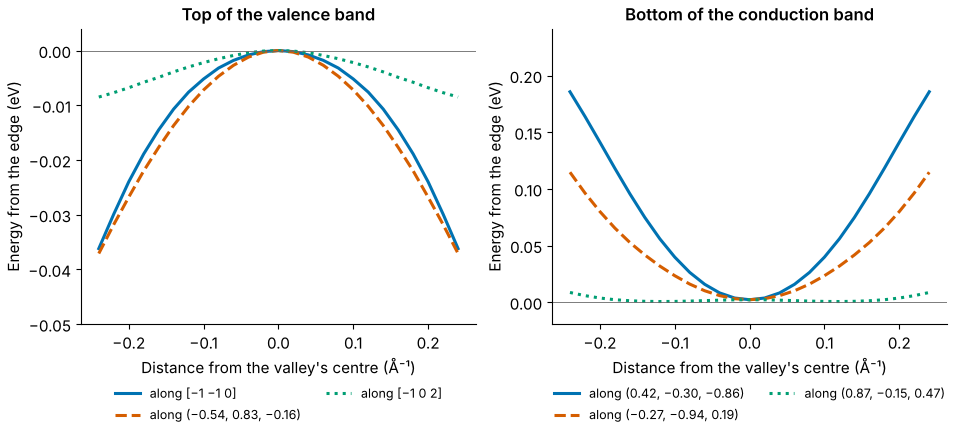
The interpolated bands of Ge2Bi3Sb3F32 (S6) near each edge, in r²SCAN, along the three principal axes of that side's conductivity. Thick lines are the band at the edge, and thin ones any of the next three that come into view. The two panels have their own scales.

The band at the holes' edge, in eV from that edge, through k = (0, 0, 0.5):

| Distance (Å⁻¹) | Along [−1 −1 0] | Along (−0.54, 0.83, −0.16) | Along [−1 0 2] |
| --- | --- | --- | --- |
| −0.24 | −0.0362 | −0.0371 | −0.0085 |
| −0.22 | −0.0299 | −0.0318 | −0.0077 |
| −0.20 | −0.0240 | −0.0268 | −0.0068 |
| −0.18 | −0.0189 | −0.0220 | −0.0058 |
| −0.16 | −0.0145 | −0.0177 | −0.0049 |
| −0.14 | −0.0107 | −0.0137 | −0.0039 |
| −0.12 | −0.0076 | −0.0102 | −0.0030 |
| −0.10 | −0.0052 | −0.0072 | −0.0022 |
| −0.08 | −0.0032 | −0.0047 | −0.0015 |
| −0.06 | −0.0018 | −0.0027 | −0.0009 |
| −0.04 | −0.0008 | −0.0012 | −0.0004 |
| −0.02 | −0.0002 | −0.0003 | −0.0001 |
| 0.00 | 0.0000 | 0.0000 | 0.0000 |
| 0.02 | −0.0002 | −0.0003 | −0.0001 |
| 0.04 | −0.0008 | −0.0012 | −0.0004 |
| 0.06 | −0.0018 | −0.0027 | −0.0009 |
| 0.08 | −0.0032 | −0.0047 | −0.0015 |
| 0.10 | −0.0052 | −0.0072 | −0.0022 |
| 0.12 | −0.0076 | −0.0102 | −0.0030 |
| 0.14 | −0.0107 | −0.0137 | −0.0039 |
| 0.16 | −0.0145 | −0.0177 | −0.0049 |
| 0.18 | −0.0189 | −0.0220 | −0.0058 |
| 0.20 | −0.0240 | −0.0268 | −0.0068 |
| 0.22 | −0.0299 | −0.0318 | −0.0077 |
| 0.24 | −0.0362 | −0.0371 | −0.0085 |

Its rise is its mean move away from the gap at ±0.04 Å⁻¹, and a parabola has m/mₑ = 3.81 eV Å² × k² over that rise. These masses are the fitted series' at this one point, and the next section's average over all the warm carriers. A rise that is smaller than the fit's miss of 0.6 meV gives only a rough one.

| Along | Rise (meV) | Mass (mₑ) |
| --- | --- | --- |
| [−1 −1 0] | 0.80 | 7.6 |
| (−0.54, 0.83, −0.16) | 1.20 | 5.1 |
| [−1 0 2] | 0.40 | 15 |

The band at the electrons' edge, in eV from that edge, through k = (0, 0, 0.5):

| Distance (Å⁻¹) | Along (0.42, −0.30, −0.86) | Along (−0.27, −0.94, 0.19) | Along (0.87, −0.15, 0.47) |
| --- | --- | --- | --- |
| −0.24 | 0.1857 | 0.1147 | 0.0086 |
| −0.22 | 0.1640 | 0.0964 | 0.0058 |
| −0.20 | 0.1412 | 0.0800 | 0.0037 |
| −0.18 | 0.1181 | 0.0654 | 0.0022 |
| −0.16 | 0.0957 | 0.0527 | 0.0013 |
| −0.14 | 0.0748 | 0.0417 | 0.0008 |
| −0.12 | 0.0560 | 0.0319 | 0.0006 |
| −0.10 | 0.0398 | 0.0234 | 0.0007 |
| −0.08 | 0.0263 | 0.0160 | 0.0010 |
| −0.06 | 0.0158 | 0.0101 | 0.0014 |
| −0.04 | 0.0082 | 0.0058 | 0.0018 |
| −0.02 | 0.0037 | 0.0031 | 0.0021 |
| 0.00 | 0.0022 | 0.0022 | 0.0022 |
| 0.02 | 0.0037 | 0.0031 | 0.0021 |
| 0.04 | 0.0082 | 0.0058 | 0.0018 |
| 0.06 | 0.0158 | 0.0101 | 0.0014 |
| 0.08 | 0.0263 | 0.0160 | 0.0010 |
| 0.10 | 0.0398 | 0.0234 | 0.0007 |
| 0.12 | 0.0560 | 0.0319 | 0.0006 |
| 0.14 | 0.0748 | 0.0417 | 0.0008 |
| 0.16 | 0.0957 | 0.0527 | 0.0013 |
| 0.18 | 0.1181 | 0.0654 | 0.0022 |
| 0.20 | 0.1412 | 0.0800 | 0.0037 |
| 0.22 | 0.1640 | 0.0964 | 0.0058 |
| 0.24 | 0.1857 | 0.1147 | 0.0086 |

Its rises and masses are found in the same way.

| Along | Rise (meV) | Mass (mₑ) |
| --- | --- | --- |
| (0.42, −0.30, −0.86) | 6.00 | 1.0 |
| (−0.27, −0.94, 0.19) | 3.60 | 1.7 |
| (0.87, −0.15, 0.47) | −0.40 | bends towards the gap |

### Effective masses

The mass that counts for conduction averages over every valley and band that the carriers occupy. With one time τ between collisions, σ = ne²τ/m, so the calculated σ/τ and n give the tensor 1/m without any knowledge of τ.

For holes at 300 K, BoltzTraP2 returned these densities and conductivities, with σ/τ in 10¹⁶ S/(m s):

| Fermi level into the band (eV) | Holes per cm³ | xx | xy | xz | yy | yz | zz |
| --- | --- | --- | --- | --- | --- | --- | --- |
| −0.290 | 1.28×10¹⁶ | 0.0029 | 0.0005 | 0.0001 | 0.0024 | −0.0003 | 0.0004 |
| −0.270 | 2.78×10¹⁶ | 0.0063 | 0.0011 | 0.0002 | 0.0053 | −0.0006 | 0.0008 |
| −0.250 | 6.02×10¹⁶ | 0.0136 | 0.0024 | 0.0005 | 0.0115 | −0.0013 | 0.0017 |
| −0.230 | 1.31×10¹⁷ | 0.0296 | 0.0051 | 0.0012 | 0.0249 | −0.0028 | 0.0036 |
| −0.210 | 2.83×10¹⁷ | 0.0641 | 0.0111 | 0.0025 | 0.0540 | −0.0060 | 0.0078 |
| −0.190 | 6.13×10¹⁷ | 0.1389 | 0.0241 | 0.0055 | 0.1171 | −0.0131 | 0.0169 |
| −0.170 | 1.33×10¹⁸ | 0.3010 | 0.0522 | 0.0119 | 0.2537 | −0.0284 | 0.0367 |
| −0.150 | 2.88×10¹⁸ | 0.6518 | 0.1131 | 0.0257 | 0.5493 | −0.0614 | 0.0795 |
| −0.130 | 6.23×10¹⁸ | 1.4100 | 0.2449 | 0.0555 | 1.1884 | −0.1328 | 0.1720 |
| −0.110 | 1.35×10¹⁹ | 3.0429 | 0.5295 | 0.1198 | 2.5649 | −0.2865 | 0.3711 |
| −0.090 | 2.90×10¹⁹ | 6.5329 | 1.1415 | 0.2570 | 5.5085 | −0.6150 | 0.7966 |
| −0.070 | 6.21×10¹⁹ | 13.8742 | 2.4454 | 0.5452 | 11.7066 | −1.3051 | 1.6915 |

Between those rows, the 1.0×10¹⁷ holes per cm³ of a net doping of 10¹⁷ have this σ/τ, in the same unit:

```
    0.022656     0.003926     0.000892
    0.003926     0.019082    -0.002134
    0.000892    -0.002134     0.002763
```

Dividing by ne²/mₑ = 0.2818, also in that unit, gives 1/m in 1/mₑ:

```
    0.08040     0.01393     0.00317
    0.01393     0.06771    -0.00757
    0.00317    -0.00757     0.00980
```

Its principal masses are 11 along [1 1 0], 17 along (−0.54, 0.83, −0.16) and over 30 along [−1 0 2]. The conductivity mass of grains side by side is their harmonic mean, 19.0 mₑ. The Fermi level lies 0.237 eV from the edge, inside the gap, where one parabolic band of free electrons would hold 2.63×10¹⁵ per cm³. The density-of-states mass is therefore (1.00×10¹⁷/2.63×10¹⁵)^(2/3) = 11.3 mₑ.

With four different tenths of the k-points left out of the fit, though never the two at the edges, the conductivity mass is 18.93, 19.09, 19.34 and 19.05. Its largest change, 0.34 mₑ, is taken as the error from the sampling.

For electrons at 300 K, BoltzTraP2 returned these densities and conductivities, with σ/τ in 10¹⁶ S/(m s):

| Fermi level into the band (eV) | Electrons per cm³ | xx | xy | xz | yy | yz | zz |
| --- | --- | --- | --- | --- | --- | --- | --- |
| −0.250 | 1.41×10¹⁶ | 0.0096 | −0.0012 | −0.0080 | 0.0124 | 0.0044 | 0.0215 |
| −0.230 | 3.06×10¹⁶ | 0.0208 | −0.0026 | −0.0174 | 0.0270 | 0.0096 | 0.0467 |
| −0.210 | 6.64×10¹⁶ | 0.0451 | −0.0056 | −0.0378 | 0.0584 | 0.0208 | 0.1012 |
| −0.190 | 1.44×10¹⁷ | 0.0977 | −0.0122 | −0.0819 | 0.1266 | 0.0450 | 0.2194 |
| −0.170 | 3.12×10¹⁷ | 0.2116 | −0.0264 | −0.1774 | 0.2744 | 0.0976 | 0.4755 |
| −0.150 | 6.76×10¹⁷ | 0.4585 | −0.0572 | −0.3843 | 0.5944 | 0.2114 | 1.0300 |
| −0.130 | 1.46×10¹⁸ | 0.9928 | −0.1239 | −0.8319 | 1.2863 | 0.4575 | 2.2294 |
| −0.110 | 3.16×10¹⁸ | 2.1470 | −0.2682 | −1.7980 | 2.7783 | 0.9882 | 4.8170 |
| −0.090 | 6.82×10¹⁸ | 4.6304 | −0.5794 | −3.8726 | 5.9770 | 2.1265 | 10.3696 |
| −0.070 | 1.46×10¹⁹ | 9.9292 | −1.2468 | −8.2812 | 12.7489 | 4.5378 | 22.1496 |
| −0.050 | 3.09×10¹⁹ | 21.0422 | −2.6607 | −17.4497 | 26.7236 | 9.5210 | 46.5640 |
| −0.030 | 6.39×10¹⁹ | 43.5804 | −5.5777 | −35.7386 | 54.1683 | 19.3372 | 94.9242 |

Between those rows, the 1.0×10¹⁷ electrons per cm³ of a net doping of 10¹⁷ have this σ/τ, in the same unit:

```
    0.0678    -0.0085    -0.0569
   -0.0085     0.0880     0.0313
   -0.0569     0.0313     0.1524
```

Dividing by ne²/mₑ = 0.2818, also in that unit, gives 1/m in 1/mₑ:

```
    0.241    -0.030    -0.202
   -0.030     0.312     0.111
   -0.202     0.111     0.541
```

Its principal masses are 1.5 along (−0.42, 0.30, 0.86), 3.6 along (0.27, 0.94, −0.19) and 7.4 along (0.87, −0.15, 0.47). The conductivity mass of grains side by side is their harmonic mean, 2.74 mₑ. The Fermi level lies 0.199 eV from the edge, inside the gap, where one parabolic band of free electrons would hold 1.12×10¹⁶ per cm³. The density-of-states mass is therefore (1.00×10¹⁷/1.12×10¹⁶)^(2/3) = 4.30 mₑ.

With four different tenths of the k-points left out of the fit, though never the two at the edges, the conductivity mass is 2.686, 2.751, 2.742 and 2.761. Its largest change, 0.056 mₑ, is taken as the error from the sampling. BoltzTraP2's four fits and sums, for both carriers, took 18 s on 4 CPUs (AMD EPYC).

Hotter carriers reach further from the edge, where a band is no longer a parabola and other valleys begin:

| Carriers | T (K) | Lightest | Middle | Heaviest | Conductivity mass | Density-of-states mass |
| --- | --- | --- | --- | --- | --- | --- |
| holes | 300 | 11.2 | 16.7 | over 30 | 19.0 | 11.3 |
| holes | 600 | 19.4 | over 30 | over 30 | over 30 | 9.71 |
| holes | 900 | 25.2 | over 30 | over 30 | over 30 | 8.41 |
| electrons | 300 | 1.48 | 3.56 | 7.36 | 2.74 | 4.30 |
| electrons | 600 | 2.07 | 5.21 | 8.11 | 3.76 | 4.11 |
| electrons | 900 | 2.74 | 6.67 | 9.74 | 4.85 | 3.78 |

### The undoped crystal

A band holds carriers as N = 2(m kT/2πħ²)^(3/2) levels at its edge would, with m the density-of-states mass above. Heat then excites nᵢ = √(N_c N_v) exp(−E_g/2kT) of each kind. The gap is 5.289 + 3.743 = 9.032 eV, with the correction from the dielectric-dependent hybrid of r²SCAN, and is kept at its value for atoms at rest. Hybrids differ in how much exact exchange they mix in, and so in the gap. In the calculation of this polymorph's optics, HSE06 widens it by 6.299 − 5.307 = 0.992 eV. That would multiply nᵢ at 300 K by exp((3.743 − 0.992) eV/2kT), which is about 1.3×10²³, and shows how uncertain nᵢ is.

| T (K) | N_c (per cm³) | N_v (per cm³) | E_g/2kT | nᵢ (per cm³) | Fermi level above the valence top (eV) |
| --- | --- | --- | --- | --- | --- |
| 300 | 2.24×10²⁰ | 9.54×10²⁰ | 174.69 | 6.30×10⁻⁵⁶ | 4.535 |
| 600 | 5.92×10²⁰ | 2.15×10²¹ | 87.34 | 1.32×10⁻¹⁷ | 4.549 |
| 900 | 9.59×10²⁰ | 3.18×10²¹ | 58.23 | 8.99×10⁻⁵ | 4.562 |

### Limits

A mass's error bar is its largest change when a tenth of the k-points is left out of the fit. That covers the sampling alone, and not the functional or the model. Along (0.27, 0.94, −0.19) and (0.87, −0.15, 0.47) the electrons' mass is over 3, so their motion that way would be by hopping, and band transport's values along it aren't to be believed. Spin–orbit coupling is left out of S6, though heavy elements make up much of a band edge in the run that relaxed the cell, so that side's mass is uncertain. No Boltzmann mobility is given for holes. The holes' conductivity mass is over 3 electron masses, so they would go only about an atomic spacing between collisions, and band transport doesn't describe them. No Boltzmann mobility is given for electrons. It would need the static permittivity and the elastic constants of this cell from DFT. Whether the crystal can be doped is a question for its defects.

## Thermoelectric transport in Ge2Bi3Sb3F32 (S6)

The bands are VASP's, in r²SCAN, with a Hubbard U where the polymorph has one.

The values are those of state S6, which stands for the polymorph. The bands, and any rates of scattering, are those of the calculation of the carriers.

### From the bands alone

The Seebeck coefficient S is the mean entropy that a carrier takes with it, over its charge. It depends on how the time between collisions changes with energy, and not on its size, so with few carriers, all of one kind, the bands nearly settle it. Rigid bands are filled to each doping. Two simple models show how much it hangs on the scattering: one time for all carriers, and a rate in proportion to the density of states, as sound waves give. σ/τ is the conductivity for each second of that one time. A mean S is tr(σS)/tr σ, in which each direction counts by its conductivity, so off-diagonal terms can put it outside the three entries shown. The second model's rate can turn the sign of S, which is that model's doing and no prediction. Where heat excites about as many carriers as the doping gives, electrons and holes cancel in S, which then hangs on the gap and on the ratio of their times.

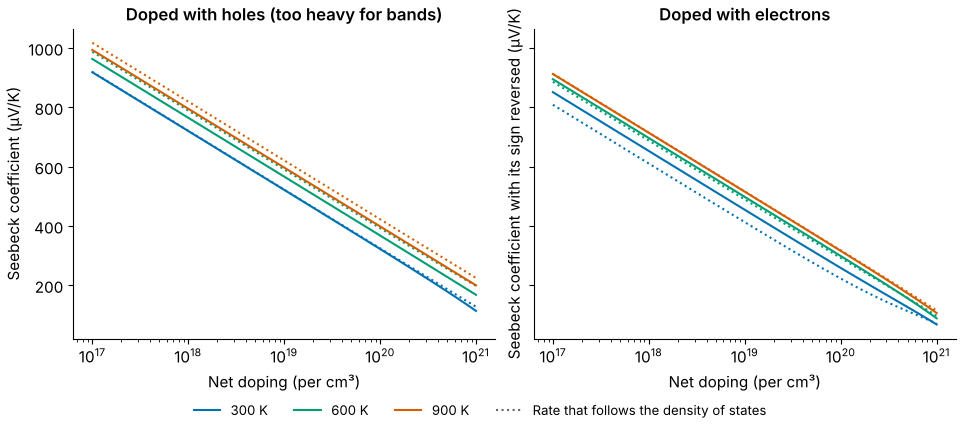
The Seebeck coefficient of Ge2Bi3Sb3F32 (S6) from its bands alone, for grains side by side. Solid lines give every carrier the same time between collisions, and dotted ones a rate of scattering in proportion to the density of states. Where the carriers are too heavy for bands, the values are only formal.

With holes, which are too heavy for band transport, so that these are formal values, BoltzTraP2's sums give the following, with S in μV/K:

| T (K) | Net doping per cm³ | Fermi level into the band (eV) | S xx | S yy | S zz | Mean S | Mean S in the second model | σ/τ (S/(m s)) |
| --- | --- | --- | --- | --- | --- | --- | --- | --- |
| 300 | 10¹⁷ | −0.237 | +911 | +923 | +925 | +919 | +919 | 1.48×10¹⁴ |
| 300 | 3×10¹⁷ | −0.208 | +816 | +829 | +831 | +824 | +825 | 4.45×10¹⁴ |
| 300 | 10¹⁸ | −0.177 | +713 | +726 | +727 | +721 | +721 | 1.48×10¹⁵ |
| 300 | 3×10¹⁸ | −0.149 | +618 | +631 | +632 | +626 | +627 | 4.45×10¹⁵ |
| 300 | 10¹⁹ | −0.118 | +514 | +527 | +528 | +522 | +523 | 1.48×10¹⁶ |
| 300 | 3×10¹⁹ | −0.089 | +419 | +432 | +434 | +427 | +428 | 4.42×10¹⁶ |
| 300 | 10²⁰ | −0.057 | +314 | +328 | +330 | +323 | +325 | 1.45×10¹⁷ |
| 300 | 3×10²⁰ | −0.027 | +216 | +232 | +235 | +226 | +231 | 4.17×10¹⁷ |
| 300 | 10²¹ | +0.012 | +101 | +123 | +129 | +114 | +128 | 1.17×10¹⁸ |
| 600 | 10¹⁷ | −0.516 | +935 | +985 | +979 | +963 | +988 | 8.21×10¹³ |
| 600 | 3×10¹⁷ | −0.459 | +840 | +891 | +885 | +869 | +893 | 2.46×10¹⁴ |
| 600 | 10¹⁸ | −0.397 | +736 | +787 | +781 | +765 | +789 | 8.21×10¹⁴ |
| 600 | 3×10¹⁸ | −0.340 | +642 | +693 | +686 | +671 | +695 | 2.46×10¹⁵ |
| 600 | 10¹⁹ | −0.278 | +538 | +589 | +583 | +567 | +591 | 8.20×10¹⁵ |
| 600 | 3×10¹⁹ | −0.221 | +443 | +494 | +488 | +472 | +496 | 2.45×10¹⁶ |
| 600 | 10²⁰ | −0.158 | +338 | +391 | +384 | +368 | +393 | 8.07×10¹⁶ |
| 600 | 3×10²⁰ | −0.099 | +241 | +296 | +290 | +273 | +299 | 2.34×10¹⁷ |
| 600 | 10²¹ | −0.028 | +129 | +196 | +186 | +168 | +198 | 6.91×10¹⁷ |
| 900 | 10¹⁷ | −0.804 | +950 | +1021 | +1009 | +994 | +1018 | 5.99×10¹³ |
| 900 | 3×10¹⁷ | −0.719 | +855 | +926 | +915 | +899 | +923 | 1.80×10¹⁴ |
| 900 | 10¹⁸ | −0.625 | +751 | +822 | +811 | +796 | +820 | 5.98×10¹⁴ |
| 900 | 3×10¹⁸ | −0.540 | +657 | +728 | +717 | +701 | +725 | 1.79×10¹⁵ |
| 900 | 10¹⁹ | −0.447 | +553 | +624 | +613 | +597 | +621 | 5.98×10¹⁵ |
| 900 | 3×10¹⁹ | −0.361 | +458 | +529 | +518 | +503 | +527 | 1.79×10¹⁶ |
| 900 | 10²⁰ | −0.267 | +354 | +426 | +415 | +399 | +423 | 5.92×10¹⁶ |
| 900 | 3×10²⁰ | −0.179 | +257 | +331 | +320 | +304 | +328 | 1.73×10¹⁷ |
| 900 | 10²¹ | −0.077 | +146 | +229 | +216 | +200 | +225 | 5.33×10¹⁷ |

With four different tenths of the k-points left out of the fit, the mean S at 300 K and 10¹⁹ holes per cm³ is +522.0, +521.2, +520.9 and +521.9.

With electrons, BoltzTraP2's sums give the following, with S in μV/K:

| T (K) | Net doping per cm³ | Fermi level into the band (eV) | S xx | S yy | S zz | Mean S | Mean S in the second model | σ/τ (S/(m s)) |
| --- | --- | --- | --- | --- | --- | --- | --- | --- |
| 300 | 10¹⁷ | −0.199 | −896 | −837 | −842 | −851 | −809 | 1.03×10¹⁵ |
| 300 | 3×10¹⁷ | −0.171 | −801 | −742 | −747 | −757 | −714 | 3.08×10¹⁵ |
| 300 | 10¹⁸ | −0.140 | −697 | −639 | −643 | −653 | −611 | 1.03×10¹⁶ |
| 300 | 3×10¹⁸ | −0.111 | −603 | −544 | −549 | −558 | −516 | 3.08×10¹⁶ |
| 300 | 10¹⁹ | −0.080 | −499 | −440 | −445 | −455 | −413 | 1.02×10¹⁷ |
| 300 | 3×10¹⁹ | −0.051 | −404 | −346 | −351 | −361 | −320 | 3.05×10¹⁷ |
| 300 | 10²⁰ | −0.017 | −300 | −245 | −249 | −259 | −223 | 9.92×10¹⁷ |
| 300 | 3×10²⁰ | +0.019 | −205 | −156 | −158 | −168 | −144 | 2.79×10¹⁸ |
| 300 | 10²¹ | +0.077 | −98 | −62 | −56 | −68 | −71 | 7.63×10¹⁸ |
| 600 | 10¹⁷ | −0.449 | −926 | −887 | −886 | −895 | −886 | 7.50×10¹⁴ |
| 600 | 3×10¹⁷ | −0.392 | −831 | −793 | −791 | −800 | −792 | 2.25×10¹⁵ |
| 600 | 10¹⁸ | −0.330 | −727 | −689 | −687 | −697 | −688 | 7.50×10¹⁵ |
| 600 | 3×10¹⁸ | −0.273 | −633 | −594 | −593 | −602 | −593 | 2.25×10¹⁶ |
| 600 | 10¹⁹ | −0.211 | −529 | −490 | −489 | −498 | −490 | 7.48×10¹⁶ |
| 600 | 3×10¹⁹ | −0.153 | −434 | −396 | −394 | −403 | −395 | 2.23×10¹⁷ |
| 600 | 10²⁰ | −0.089 | −329 | −292 | −289 | −299 | −293 | 7.33×10¹⁷ |
| 600 | 3×10²⁰ | −0.025 | −231 | −196 | −193 | −202 | −200 | 2.09×10¹⁸ |
| 600 | 10²¹ | +0.063 | −115 | −84 | −78 | −89 | −97 | 5.79×10¹⁸ |
| 900 | 10¹⁷ | −0.711 | −938 | −907 | −905 | −913 | −913 | 5.81×10¹⁴ |
| 900 | 3×10¹⁷ | −0.626 | −844 | −812 | −810 | −818 | −819 | 1.74×10¹⁵ |
| 900 | 10¹⁸ | −0.532 | −740 | −709 | −706 | −714 | −715 | 5.80×10¹⁵ |
| 900 | 3×10¹⁸ | −0.447 | −645 | −614 | −612 | −620 | −620 | 1.74×10¹⁶ |
| 900 | 10¹⁹ | −0.354 | −541 | −510 | −508 | −516 | −517 | 5.79×10¹⁶ |
| 900 | 3×10¹⁹ | −0.268 | −447 | −415 | −413 | −421 | −422 | 1.73×10¹⁷ |
| 900 | 10²⁰ | −0.172 | −342 | −311 | −308 | −316 | −318 | 5.68×10¹⁷ |
| 900 | 3×10²⁰ | −0.080 | −245 | −214 | −211 | −219 | −223 | 1.63×10¹⁸ |
| 900 | 10²¹ | +0.041 | −132 | −102 | −98 | −107 | −115 | 4.54×10¹⁸ |

With four different tenths of the k-points left out of the fit, the mean S at 300 K and 10¹⁹ electrons per cm³ is −453.1, −455.4, −454.7 and −454.9.

### Limits

The error bar on a Seebeck coefficient from the bands alone is its largest change when a tenth of the k-points is left out of the fit. That covers the sampling alone, and not the functional or the model. Along (0.27, 0.94, −0.19) and (0.87, −0.15, 0.47) the electrons' mass is over 3, so their motion that way would be by hopping, and band transport's values along it aren't to be believed. Spin–orbit coupling is left out of S6, though heavy elements make up much of a band edge in the run that relaxed the cell, so that side's mass is uncertain. No power factor is given for holes. The holes' conductivity mass is over 3 electron masses, so they would go only about an atomic spacing between collisions, and band transport doesn't describe them. No power factor is given for electrons. It would need the static permittivity and the elastic constants of this cell from DFT. The holes are so heavy that they may hop, and the Seebeck coefficient of a band then doesn't apply. The bands are taken as rigid, and as they are at 0 K. Whether the crystal can be doped so far, or survives these temperatures, isn't decided here.
